# Simulated properties of Na13Li5Cu4Ag2Cl24, polymorph S4220

The nominal charges in Na13Li5Cu4Ag2Cl24 are Na +1, Li +1, Cu +1, Ag +1 and Cl -1. A structure search gave the polymorphs and their orderings their names. “The learned potential” is the interatomic potential of that search. Our DFT code, like VASP, is a plane-wave DFT code. These logs supplement a report on the compound, whose other calculations supply the inputs that aren't derived here.

S4220, an ordered state, as relaxed in r²SCAN+rVV10 with no U, in fractional coordinates:
P1; a 10.173, b 10.236, c 11.465, α 108.3, β 104.0, γ 111.1
Na 0.851 0.858 0.990
Na 0.541 0.924 0.109
Na 0.119 0.768 0.857
Na 0.463 0.102 0.868
Na 0.498 0.503 0.990
Na 0.881 0.257 0.108
Na 0.209 0.587 0.103
Na 0.089 0.344 0.735
Na 0.254 0.020 0.244
Na 0.620 0.763 0.368
Na 0.976 0.099 0.376
Na 0.921 0.682 0.237
Na 0.666 0.173 0.497
Li 0.759 0.016 0.741
Li 0.414 0.697 0.736
Li 0.294 0.417 0.360
Li 0.337 0.859 0.485
Li 0.056 0.951 0.622
Cu 0.432 0.263 0.643
Cu 0.837 0.460 0.448
Cu 0.128 0.565 0.504
Cu 0.809 0.452 0.901
Ag 0.707 0.612 0.623
Ag 0.561 0.336 0.241
Cl 0.503 0.715 0.554
Cl 0.732 0.807 0.176
Cl 0.640 0.530 0.813
Cl 0.644 0.957 0.910
Cl 0.553 0.103 0.664
Cl 0.937 0.900 0.789
Cl 0.285 0.220 0.769
Cl 0.474 0.307 0.456
Cl 0.359 0.049 0.052
Cl 0.396 0.473 0.190
Cl 0.321 0.637 0.911
Cl 0.692 0.388 0.062
Cl 0.029 0.723 0.050
Cl 0.230 0.809 0.670
Cl 0.109 0.555 0.302
Cl 0.152 0.960 0.433
Cl 0.076 0.153 0.191
Cl 0.432 0.884 0.304
Cl 0.775 0.218 0.305
Cl 0.942 0.316 0.905
Cl 0.859 0.049 0.558
Cl 0.904 0.471 0.659
Cl 0.831 0.667 0.437
Cl 0.206 0.405 0.554
Na has 6 Cl at 2.62–2.90 Å; Li has 5 or 6 Cl at 2.43–2.87 Å; Cu has 3 or 4 Cl at 2.19–2.56 Å; Ag has 6 Cl at 2.62–3.10 Å.
By those neighbours, the Na polyhedra share corners and edges with one another and form a three-dimensional network; the Li polyhedra share corners and edges with one another and form chains; the Cu polyhedra share corners with one another and form isolated groups; the Ag polyhedra share edges with one another and form isolated groups. All the bonds between cations and anions together form a three-dimensional network.

A calculation below may use another cell or other axes, or relax the structure again.

## Charges and bonding of Na13Li5Cu4Ag2Cl24 in polymorph S4220

It is one ordered structure, in space group P1.

Bader's analysis divides space at the surfaces across which the electron density has no gradient, so that each nucleus has a basin. The basins were found in the density of all electrons, rebuilt from the projector-augmented waves, with the weights of Yu and Trinkle in critic2. The smooth valence density was then added up in them, since a grid can't resolve the cusps at the nuclei.

The cell has 48 atoms, and these vectors in Å, which fix the axes x, y and z and all fractional coordinates: a₁ = (10.1728, 0.0232, -0.0082); a₂ = (-3.7130, 9.5390, -0.0280); a₃ = (-2.7555, -4.9148, 9.9848). The density is that of r²SCAN+rVV10 in VASP at 600 eV, on a 3×3×3 mesh of k-points, and is tabulated on a grid of 180×180×192 points.

```
       N       E                     dE             d eps       ncg     rms          rms(c)
DAV:   1    -0.363392067868E+03   -0.36339E+03   -0.12294E+01  8925   0.218E+01    0.772E+00
DAV:   2    -0.363101373718E+03    0.29069E+00   -0.63397E+00  9360   0.207E+01    0.509E+00
DAV:   3    -0.362984358075E+03    0.11702E+00   -0.10413E+00  8970   0.857E+00    0.249E+00
DAV:   4    -0.362991728512E+03   -0.73704E-02   -0.29285E-01  9810   0.245E+00    0.135E+00
DAV:   5    -0.362985625502E+03    0.61030E-02   -0.79601E-02  9975   0.165E+00    0.446E-01
DAV:   6    -0.362983032915E+03    0.25926E-02   -0.16766E-02 10530   0.808E-01    0.242E-01
DAV:   7    -0.362982097742E+03    0.93517E-03   -0.26782E-03  9000   0.188E-01    0.157E-01
DAV:   8    -0.362981233073E+03    0.86467E-03   -0.75632E-04 10035   0.154E-01    0.641E-02
DAV:   9    -0.362980891582E+03    0.34149E-03   -0.36377E-04  9480   0.157E-01    0.388E-02
DAV:  10    -0.362980826014E+03    0.65568E-04   -0.13403E-04  7815   0.799E-02    0.262E-02
DAV:  11    -0.362980794921E+03    0.31092E-04   -0.72020E-05  6420   0.461E-02    0.147E-02
DAV:  12    -0.362980752623E+03    0.42299E-04   -0.35583E-05  5805   0.448E-02    0.805E-03
DAV:  13    -0.362980750771E+03    0.18514E-05   -0.29722E-05  4965   0.200E-02
   1 F= -.36298075E+03 E0= -.36298075E+03  d E =-.451239E-56
```

This is critic2's table, with the atoms in order of atomic number. Volumes are in bohr³, each of 0.14818 Å³. The last column has the valence electrons in each basin, and the columns cp, ncp and mult, which label the sites, aren't used. Nor are Pop and Lap, the sums of the whole density and its Laplacian, which the cusps spoil.

```
* Integrated atomic properties
# Integrable properties 1 to 4
# Id   cp   ncp   Name  Z   mult     Volume            Pop             Lap          electrons
  1    1    1      Li   3   --   2.68310057E+01  2.08001347E+00  1.23552770E-01  2.08016625E+00
  2    2    2      Li   3   --   2.71362476E+01  2.08152011E+00 -1.61916425E-01  2.08172609E+00
  3    3    3      Li   3   --   2.63860956E+01  2.08226978E+00 -2.53293926E-01  2.08080976E+00
  4    4    4      Li   3   --   2.56327479E+01  2.08468782E+00  1.35173788E-01  2.08491662E+00
  5    5    5      Li   3   --   2.62157934E+01  2.08194823E+00  1.72959355E-02  2.08194307E+00
  6    6    6      Na   11  --   6.08889015E+01  1.01144779E+01 -6.77969938E-01  6.12678537E+00
  7    7    7      Na   11  --   5.89942087E+01  1.01502702E+01 -7.22090263E-01  6.13188844E+00
  8    8    8      Na   11  --   5.98551367E+01  1.00759843E+01  3.29946690E-01  6.12771478E+00
  9    9    9      Na   11  --   5.89004591E+01  1.00828030E+01  9.22880402E-02  6.12953033E+00
  10   10   10     Na   11  --   6.10495885E+01  1.00909957E+01 -8.82558603E-01  6.12562792E+00
  11   11   11     Na   11  --   6.03359663E+01  1.00727251E+01  1.11165612E+00  6.12722936E+00
  12   12   12     Na   11  --   6.07459761E+01  1.01174281E+01 -8.69556889E-01  6.12665622E+00
  13   13   13     Na   11  --   5.96954112E+01  1.02325960E+01 -8.50015309E-01  6.13002304E+00
  14   14   14     Na   11  --   5.87763218E+01  1.01175555E+01  3.09717572E-01  6.13165054E+00
  15   15   15     Na   11  --   5.83830724E+01  1.00846434E+01 -1.42842577E+00  6.13212409E+00
  16   16   16     Na   11  --   6.00257734E+01  1.01532847E+01 -3.77099875E-01  6.12968598E+00
  17   17   17     Na   11  --   5.74146732E+01  1.00973115E+01 -3.45757619E-01  6.13452610E+00
  18   18   18     Na   11  --   5.82469237E+01  1.01402715E+01  3.58000297E-01  6.13174782E+00
  19   19   19     Cl   17  --   2.06825694E+02  1.76207911E+01  6.16525029E-02  7.84410290E+00
  20   20   20     Cl   17  --   2.24000378E+02  1.79589698E+01  2.61789603E+00  7.87042717E+00
  21   21   21     Cl   17  --   1.84974117E+02  1.80880945E+01 -1.68502416E+00  7.71095351E+00
  22   22   22     Cl   17  --   2.26199984E+02  1.77861613E+01  1.71706703E+00  7.88961429E+00
  23   23   23     Cl   17  --   1.92405099E+02  1.76626068E+01 -8.13374267E-01  7.82934222E+00
  24   24   24     Cl   17  --   2.27779585E+02  1.75823315E+01 -5.69475052E-01  7.81568971E+00
  25   25   25     Cl   17  --   2.20482743E+02  1.75802170E+01  4.97909811E-01  7.80235740E+00
  26   26   26     Cl   17  --   1.83750829E+02  1.76163774E+01  1.33159129E+00  7.74352618E+00
  27   27   27     Cl   17  --   2.20204197E+02  1.79991156E+01 -1.46122010E+00  7.79619420E+00
  28   28   28     Cl   17  --   2.27182932E+02  1.76938382E+01  1.38836639E+00  7.80614409E+00
  29   29   29     Cl   17  --   2.28191244E+02  1.79053341E+01  2.37988570E-01  7.88020860E+00
  30   30   30     Cl   17  --   1.94895256E+02  1.78283509E+01 -2.79496016E-01  7.78907891E+00
  31   31   31     Cl   17  --   2.04729798E+02  1.77194826E+01  2.82206766E-01  7.82955392E+00
  32   32   32     Cl   17  --   1.97216788E+02  1.76068640E+01 -9.66338516E-01  7.80578474E+00
  33   33   33     Cl   17  --   2.00123344E+02  1.80823452E+01 -4.75008658E+00  7.79114507E+00
  34   34   34     Cl   17  --   2.09351100E+02  1.77674405E+01  4.24618816E-01  7.87184185E+00
  35   35   35     Cl   17  --   2.35503251E+02  1.78887488E+01 -4.16857944E-01  7.87111016E+00
  36   36   36     Cl   17  --   2.18694992E+02  1.78445082E+01  1.06936372E-01  7.87753267E+00
  37   37   37     Cl   17  --   1.93336080E+02  1.75023154E+01  1.94400655E+00  7.73348432E+00
  38   38   38     Cl   17  --   2.20324112E+02  1.78721945E+01 -1.94779015E+00  7.78624213E+00
  39   39   39     Cl   17  --   2.18840901E+02  1.77717798E+01 -5.28362070E-01  7.88376068E+00
  40   40   40     Cl   17  --   1.86609471E+02  1.76153311E+01  4.65236553E+00  7.73214481E+00
  41   41   41     Cl   17  --   1.78078332E+02  1.76425299E+01  2.14537227E+00  7.69914649E+00
  42   42   42     Cl   17  --   1.97515005E+02  1.75944522E+01 -5.37399414E+00  7.78027993E+00
  43   43   43     Cu   29  --   9.29002638E+01  2.74332995E+01 -5.02673419E-01  1.03472847E+01
  44   44   44     Cu   29  --   8.76898328E+01  2.86028578E+01 -4.45863289E+00  1.04427623E+01
  45   45   45     Cu   29  --   9.26455338E+01  2.89779000E+01  9.77224524E+00  1.04428583E+01
  46   46   46     Cu   29  --   9.49873975E+01  2.76086237E+01 -9.67299575E-02  1.03684626E+01
  47   47   47     Ag   47  --   1.29362729E+02  4.49214819E+01  1.16518773E+00  1.84162354E+01
  48   48   48     Ag   47  --   1.32107019E+02  4.51460674E+01 -4.04302241E-01  1.84479798E+01
------------------------------------------------------------------------------------------------
  Sum                            6.53242231E+03  7.70861197E+02 -2.09710027E-12  3.56000001E+02
```

critic2 took 20.3 s, reading the grids included, with 16 threads (Intel(R) Xeon(R) Processor).

The basins hold 356.000 of the cell's 356 valence electrons, and fill 968.00 of its 968.01 Å³. An atom's charge is the valence count that the calculation gives it, less the electrons N in its basin. Its radius is that of a sphere of the basin's volume.

| Site | Atoms | Fractional position | Valence | N | Charge (e) | Volume (Å³) | Radius (Å) |
| --- | --- | --- | --- | --- | --- | --- | --- |
| Na1 | 1 | 0.851 0.858 0.990 | 7 | 6.127 | +0.873 | 9.02 | 1.29 |
| Na2 | 1 | 0.541 0.924 0.109 | 7 | 6.132 | +0.868 | 8.74 | 1.28 |
| Na3 | 1 | 0.119 0.768 0.857 | 7 | 6.128 | +0.872 | 8.87 | 1.28 |
| Na4 | 1 | 0.463 0.102 0.868 | 7 | 6.130 | +0.870 | 8.73 | 1.28 |
| Na5 | 1 | 0.498 0.503 0.990 | 7 | 6.126 | +0.874 | 9.05 | 1.29 |
| Na6 | 1 | 0.881 0.257 0.108 | 7 | 6.127 | +0.873 | 8.94 | 1.29 |
| Na7 | 1 | 0.209 0.587 0.103 | 7 | 6.127 | +0.873 | 9.00 | 1.29 |
| Na8 | 1 | 0.089 0.344 0.735 | 7 | 6.130 | +0.870 | 8.85 | 1.28 |
| Na9 | 1 | 0.254 0.020 0.244 | 7 | 6.132 | +0.868 | 8.71 | 1.28 |
| Na10 | 1 | 0.620 0.763 0.368 | 7 | 6.132 | +0.868 | 8.65 | 1.27 |
| Na11 | 1 | 0.976 0.099 0.376 | 7 | 6.130 | +0.870 | 8.89 | 1.29 |
| Na12 | 1 | 0.921 0.682 0.237 | 7 | 6.135 | +0.865 | 8.51 | 1.27 |
| Na13 | 1 | 0.666 0.173 0.497 | 7 | 6.132 | +0.868 | 8.63 | 1.27 |
| Li1 | 1 | 0.759 0.016 0.741 | 3 | 2.080 | +0.920 | 3.98 | 0.98 |
| Li2 | 1 | 0.414 0.697 0.736 | 3 | 2.082 | +0.918 | 4.02 | 0.99 |
| Li3 | 1 | 0.294 0.417 0.360 | 3 | 2.081 | +0.919 | 3.91 | 0.98 |
| Li4 | 1 | 0.337 0.859 0.485 | 3 | 2.085 | +0.915 | 3.80 | 0.97 |
| Li5 | 1 | 0.056 0.951 0.622 | 3 | 2.082 | +0.918 | 3.88 | 0.98 |
| Cu1 | 1 | 0.432 0.263 0.643 | 11 | 10.347 | +0.653 | 13.77 | 1.49 |
| Cu2 | 1 | 0.837 0.460 0.448 | 11 | 10.443 | +0.557 | 12.99 | 1.46 |
| Cu3 | 1 | 0.128 0.565 0.504 | 11 | 10.443 | +0.557 | 13.73 | 1.49 |
| Cu4 | 1 | 0.809 0.452 0.901 | 11 | 10.368 | +0.632 | 14.08 | 1.50 |
| Ag1 | 1 | 0.707 0.612 0.623 | 19 | 18.416 | +0.584 | 19.17 | 1.66 |
| Ag2 | 1 | 0.561 0.336 0.241 | 19 | 18.448 | +0.552 | 19.58 | 1.67 |
| Cl1 | 1 | 0.503 0.715 0.554 | 7 | 7.844 | -0.844 | 30.65 | 1.94 |
| Cl2 | 1 | 0.732 0.806 0.176 | 7 | 7.870 | -0.870 | 33.19 | 1.99 |
| Cl3 | 1 | 0.640 0.530 0.813 | 7 | 7.711 | -0.711 | 27.41 | 1.87 |
| Cl4 | 1 | 0.644 0.957 0.910 | 7 | 7.890 | -0.890 | 33.52 | 2.00 |
| Cl5 | 1 | 0.553 0.103 0.664 | 7 | 7.829 | -0.829 | 28.51 | 1.90 |
| Cl6 | 1 | 0.937 0.900 0.789 | 7 | 7.816 | -0.816 | 33.75 | 2.00 |
| Cl7 | 1 | 0.285 0.220 0.769 | 7 | 7.802 | -0.802 | 32.67 | 1.98 |
| Cl8 | 1 | 0.474 0.307 0.456 | 7 | 7.744 | -0.744 | 27.23 | 1.87 |
| Cl9 | 1 | 0.359 0.049 0.052 | 7 | 7.796 | -0.796 | 32.63 | 1.98 |
| Cl10 | 1 | 0.396 0.473 0.190 | 7 | 7.806 | -0.806 | 33.67 | 2.00 |
| Cl11 | 1 | 0.321 0.637 0.911 | 7 | 7.880 | -0.880 | 33.81 | 2.01 |
| Cl12 | 1 | 0.692 0.388 0.062 | 7 | 7.789 | -0.789 | 28.88 | 1.90 |
| Cl13 | 1 | 0.029 0.723 0.050 | 7 | 7.830 | -0.830 | 30.34 | 1.93 |
| Cl14 | 1 | 0.230 0.809 0.670 | 7 | 7.806 | -0.806 | 29.22 | 1.91 |
| Cl15 | 1 | 0.109 0.555 0.302 | 7 | 7.791 | -0.791 | 29.66 | 1.92 |
| Cl16 | 1 | 0.152 0.960 0.433 | 7 | 7.872 | -0.872 | 31.02 | 1.95 |
| Cl17 | 1 | 0.076 0.153 0.191 | 7 | 7.871 | -0.871 | 34.90 | 2.03 |
| Cl18 | 1 | 0.432 0.884 0.304 | 7 | 7.878 | -0.878 | 32.41 | 1.98 |
| Cl19 | 1 | 0.775 0.218 0.305 | 7 | 7.734 | -0.734 | 28.65 | 1.90 |
| Cl20 | 1 | 0.942 0.316 0.905 | 7 | 7.786 | -0.786 | 32.65 | 1.98 |
| Cl21 | 1 | 0.859 0.049 0.558 | 7 | 7.884 | -0.884 | 32.43 | 1.98 |
| Cl22 | 1 | 0.904 0.471 0.659 | 7 | 7.732 | -0.732 | 27.65 | 1.88 |
| Cl23 | 1 | 0.831 0.667 0.437 | 7 | 7.699 | -0.699 | 26.39 | 1.85 |
| Cl24 | 1 | 0.206 0.405 0.554 | 7 | 7.780 | -0.780 | 29.27 | 1.91 |

For an error bar the charges were found again in r²SCAN with lighter settings: 500 eV, a 2×2×1 mesh, a grid of 144×144×160 points and no rVV10.

```
* Integrated atomic properties
# Integrable properties 1 to 4
# Id   cp   ncp   Name  Z   mult     Volume            Pop             Lap          electrons
  1    1    1      Li   3   --   2.71360640E+01  2.08056262E+00 -6.78175703E-02  2.08084713E+00
  2    2    2      Li   3   --   2.73393478E+01  2.08142212E+00 -1.22206059E-02  2.08196379E+00
  3    3    3      Li   3   --   2.66843116E+01  2.08084121E+00 -8.61745501E-01  2.08146263E+00
  4    4    4      Li   3   --   2.59145782E+01  2.08532652E+00  1.83596333E-02  2.08572229E+00
  5    5    5      Li   3   --   2.65030691E+01  2.08228982E+00  3.07639142E-01  2.08259148E+00
  6    6    6      Na   11  --   6.10829894E+01  1.00319881E+01 -4.19058042E-04  6.12639758E+00
  7    7    7      Na   11  --   5.91669513E+01  1.00778645E+01 -8.99477267E-01  6.13156182E+00
  8    8    8      Na   11  --   6.00429998E+01  1.00744144E+01  9.21164591E-01  6.12731726E+00
  9    9    9      Na   11  --   5.90819403E+01  1.01935547E+01 -2.25791943E+00  6.12912245E+00
  10   10   10     Na   11  --   6.12260488E+01  1.00240547E+01  3.91279901E-01  6.12509774E+00
  11   11   11     Na   11  --   6.05206295E+01  1.01996950E+01  1.31356038E+00  6.12678774E+00
  12   12   12     Na   11  --   6.09153398E+01  1.00250666E+01  1.47730061E+00  6.12619263E+00
  13   13   13     Na   11  --   5.98333775E+01  1.00554415E+01  2.73345342E-01  6.12958351E+00
  14   14   14     Na   11  --   5.89478018E+01  1.00854746E+01 -1.73657693E+00  6.13126745E+00
  15   15   15     Na   11  --   5.85395556E+01  1.01905890E+01 -4.48918470E-01  6.13176366E+00
  16   16   16     Na   11  --   6.01935608E+01  1.00696988E+01 -2.78875624E-01  6.12923634E+00
  17   17   17     Na   11  --   5.75824940E+01  1.01047823E+01 -2.71615918E+00  6.13420103E+00
  18   18   18     Na   11  --   5.83941109E+01  1.00803188E+01  8.81647159E-02  6.13136620E+00
  19   19   19     Cl   17  --   2.06580551E+02  1.74314819E+01  4.79507917E-01  7.84410361E+00
  20   20   20     Cl   17  --   2.23842876E+02  1.79265583E+01 -1.76673731E+00  7.87077747E+00
  21   21   21     Cl   17  --   1.84974032E+02  1.88520206E+01 -7.35904547E+00  7.71215018E+00
  22   22   22     Cl   17  --   2.25992718E+02  1.79526010E+01  5.73288739E-01  7.88968195E+00
  23   23   23     Cl   17  --   1.92252045E+02  1.74525565E+01 -6.54046700E-02  7.82988862E+00
  24   24   24     Cl   17  --   2.27602883E+02  1.75404639E+01  6.63351060E-01  7.81580757E+00
  25   25   25     Cl   17  --   2.20297096E+02  1.80672868E+01  2.16858652E-01  7.80279633E+00
  26   26   26     Cl   17  --   1.83649481E+02  1.84437544E+01  3.21648393E+00  7.74417393E+00
  27   27   27     Cl   17  --   2.20101753E+02  1.74664815E+01  3.30621223E+00  7.79657254E+00
  28   28   28     Cl   17  --   2.27004796E+02  1.77959064E+01 -3.75711841E-01  7.80642314E+00
  29   29   29     Cl   17  --   2.28013098E+02  1.77383949E+01  2.62507940E+00  7.88025848E+00
  30   30   30     Cl   17  --   1.94856643E+02  1.81910793E+01 -1.46929495E+00  7.79047708E+00
  31   31   31     Cl   17  --   2.04586839E+02  1.97735639E+01 -1.61485813E+00  7.83047002E+00
  32   32   32     Cl   17  --   1.96980658E+02  1.77011986E+01  1.74781759E+00  7.80499541E+00
  33   33   33     Cl   17  --   1.99988539E+02  1.77287052E+01  5.97216757E+00  7.79084258E+00
  34   34   34     Cl   17  --   2.09200268E+02  1.77394309E+01  2.47613966E-01  7.87212332E+00
  35   35   35     Cl   17  --   2.35286473E+02  1.77587683E+01  1.04621020E+00  7.87140271E+00
  36   36   36     Cl   17  --   2.18539132E+02  1.75572658E+01  1.37637702E+00  7.87785062E+00
  37   37   37     Cl   17  --   1.93182249E+02  1.73579586E+01 -1.93744992E+00  7.73293769E+00
  38   38   38     Cl   17  --   2.20218380E+02  1.75115452E+01 -4.93706802E-01  7.78616937E+00
  39   39   39     Cl   17  --   2.18618412E+02  1.75806350E+01  1.92760841E-01  7.88393793E+00
  40   40   40     Cl   17  --   1.86566385E+02  1.74074500E+01 -7.82197656E-01  7.73226551E+00
  41   41   41     Cl   17  --   1.77966075E+02  1.78324558E+01 -2.01579809E+00  7.69831754E+00
  42   42   42     Cl   17  --   1.97342569E+02  1.74066027E+01 -7.91558044E-01  7.77975918E+00
  43   43   43     Cu   29  --   9.28374218E+01  2.83992454E+01 -4.22901763E+00  1.03452980E+01
  44   44   44     Cu   29  --   8.76604373E+01  2.71365803E+01 -6.59877330E-01  1.04431508E+01
  45   45   45     Cu   29  --   9.26590794E+01  2.72751485E+01 -5.17983097E-01  1.04439028E+01
  46   46   46     Cu   29  --   9.49514058E+01  2.82044959E+01 -2.34110945E+00  1.03676091E+01
  47   47   47     Ag   47  --   1.29388708E+02  4.51084939E+01  9.28552132E+00  1.84162299E+01
  48   48   48     Ag   47  --   1.32176135E+02  4.47557954E+01 -4.01847332E-02  1.84471453E+01
------------------------------------------------------------------------------------------------
  Sum                            6.53242231E+03  7.70717310E+02 -3.93857863E-12  3.56000001E+02
```

critic2 took 8.0 s, reading the grids included, with 16 threads (Intel(R) Xeon(R) Processor).

Then they were found with those settings in the hybrid HSE06.

```
       N       E                     dE             d eps       ncg     rms          rms(c)
DAV:   1    -0.187647003082E+03   -0.18765E+03   -0.41656E+00  2490   0.141E+01    0.402E+00
DAV:   2    -0.187708149771E+03   -0.61147E-01   -0.85186E-01  2085   0.532E+00    0.382E+00
DAV:   3    -0.187702139685E+03    0.60101E-02   -0.92359E-02  2625   0.190E+00    0.320E+00
DAV:   4    -0.187700020037E+03    0.21196E-02   -0.16457E-02  1935   0.682E-01    0.247E+00
DAV:   5    -0.187698643993E+03    0.13760E-02   -0.29748E-03  1320   0.431E-01    0.186E+00
DAV:   6    -0.187697926431E+03    0.71756E-03   -0.98977E-04  1050   0.220E-01    0.138E+00
DAV:   7    -0.187697604842E+03    0.32159E-03   -0.88914E-04   960   0.135E-01    0.104E+00
DAV:   8    -0.187697432378E+03    0.17246E-03   -0.43873E-04   960   0.124E-01    0.780E-01
DAV:   9    -0.187697343625E+03    0.88753E-04   -0.32152E-04   960   0.100E-01    0.587E-01
DAV:  10    -0.187697305409E+03    0.38216E-04   -0.26709E-04   960   0.846E-02    0.441E-01
DAV:  11    -0.187697288684E+03    0.16725E-04   -0.18699E-04   960   0.823E-02    0.331E-01
DAV:  12    -0.187697285804E+03    0.28800E-05   -0.15069E-04   960   0.570E-02    0.249E-01
DAV:  13    -0.187697285918E+03   -0.11479E-06   -0.92809E-05   960   0.544E-02    0.186E-01
DAV:  14    -0.187697287736E+03   -0.18176E-05   -0.67466E-05   960   0.393E-02
   1 F= -.18769729E+03 E0= -.18769729E+03  d E =-.436587E-14
```

```
* Integrated atomic properties
# Integrable properties 1 to 4
# Id   cp   ncp   Name  Z   mult     Volume            Pop             Lap          electrons
  1    1    1      Li   3   --   2.75979927E+01  2.08646742E+00 -9.20493334E-02  2.08654571E+00
  2    2    2      Li   3   --   2.78177097E+01  2.08722297E+00  6.46511177E-03  2.08758091E+00
  3    3    3      Li   3   --   2.71394133E+01  2.08677641E+00 -7.44597086E-01  2.08724034E+00
  4    4    4      Li   3   --   2.63259392E+01  2.09103118E+00  1.65763969E-01  2.09122299E+00
  5    5    5      Li   3   --   2.69480729E+01  2.08837859E+00  2.36322710E-01  2.08844969E+00
  6    6    6      Na   11  --   6.13803398E+01  1.00346132E+01  3.23678896E-01  6.12907527E+00
  7    7    7      Na   11  --   5.94296647E+01  1.00807910E+01 -7.52499876E-01  6.13457260E+00
  8    8    8      Na   11  --   6.03325101E+01  1.00771464E+01  8.84913388E-01  6.13002390E+00
  9    9    9      Na   11  --   5.93683628E+01  1.01963185E+01 -2.08764041E+00  6.13181089E+00
  10   10   10     Na   11  --   6.15250478E+01  1.00268100E+01  3.42232097E-01  6.12793441E+00
  11   11   11     Na   11  --   6.08022862E+01  1.02024980E+01  1.30031977E+00  6.12961224E+00
  12   12   12     Na   11  --   6.12021881E+01  1.00276906E+01  1.66277974E+00  6.12887956E+00
  13   13   13     Na   11  --   6.00874452E+01  1.00582131E+01  2.95639626E-01  6.13217033E+00
  14   14   14     Na   11  --   5.92209166E+01  1.00882919E+01 -1.51995716E+00  6.13409753E+00
  15   15   15     Na   11  --   5.88045520E+01  1.01935163E+01 -2.75823176E-01  6.13459457E+00
  16   16   16     Na   11  --   6.04821463E+01  1.00726303E+01 -2.06939183E-01  6.13205925E+00
  17   17   17     Na   11  --   5.78491487E+01  1.01077040E+01 -2.54615640E+00  6.13710226E+00
  18   18   18     Na   11  --   5.86817314E+01  1.00830733E+01  3.04021010E-01  6.13396072E+00
  19   19   19     Cl   17  --   2.06383332E+02  1.74281954E+01  4.67454579E-01  7.83993785E+00
  20   20   20     Cl   17  --   2.23669772E+02  1.79237173E+01 -1.97312955E+00  7.86891281E+00
  21   21   21     Cl   17  --   1.85148922E+02  1.88452942E+01 -7.13222030E+00  7.70538098E+00
  22   22   22     Cl   17  --   2.25660793E+02  1.79484577E+01  4.32253696E-01  7.88572541E+00
  23   23   23     Cl   17  --   1.92234040E+02  1.74456330E+01  1.41897760E-01  7.82234548E+00
  24   24   24     Cl   17  --   2.27379273E+02  1.75373000E+01  5.89461315E-01  7.81250381E+00
  25   25   25     Cl   17  --   2.20218481E+02  1.80624716E+01 -8.80273411E-02  7.79773374E+00
  26   26   26     Cl   17  --   1.83872841E+02  1.84411320E+01  3.27264019E+00  7.74133469E+00
  27   27   27     Cl   17  --   2.19975453E+02  1.74630847E+01  3.17791551E+00  7.79417429E+00
  28   28   28     Cl   17  --   2.26848109E+02  1.77919571E+01 -4.13939251E-01  7.80335262E+00
  29   29   29     Cl   17  --   2.27729960E+02  1.77346112E+01  2.50821057E+00  7.87711986E+00
  30   30   30     Cl   17  --   1.94953667E+02  1.81869885E+01 -1.50426465E+00  7.78707041E+00
  31   31   31     Cl   17  --   2.04503630E+02  1.97679567E+01 -1.83784153E+00  7.82558241E+00
  32   32   32     Cl   17  --   1.96783845E+02  1.76944754E+01  1.53239717E+00  7.79751868E+00
  33   33   33     Cl   17  --   1.99948780E+02  1.77228649E+01  5.65430045E+00  7.78485964E+00
  34   34   34     Cl   17  --   2.09091438E+02  1.77361168E+01  1.17371487E-01  7.86841393E+00
  35   35   35     Cl   17  --   2.35031294E+02  1.77547470E+01  1.10809195E+00  7.86823005E+00
  36   36   36     Cl   17  --   2.18285328E+02  1.75537212E+01  1.24817586E+00  7.87460821E+00
  37   37   37     Cl   17  --   1.93317530E+02  1.73533038E+01 -2.02423058E+00  7.72859994E+00
  38   38   38     Cl   17  --   2.20200634E+02  1.75069150E+01  8.21096281E-02  7.78175117E+00
  39   39   39     Cl   17  --   2.18240690E+02  1.75765094E+01  5.34954510E-02  7.87931792E+00
  40   40   40     Cl   17  --   1.86979794E+02  1.74052036E+01 -6.77682024E-01  7.72988292E+00
  41   41   41     Cl   17  --   1.78161229E+02  1.78282310E+01 -2.62896627E+00  7.69388077E+00
  42   42   42     Cl   17  --   1.97431523E+02  1.74012940E+01 -5.05328736E-01  7.77387325E+00
  43   43   43     Cu   29  --   9.20913021E+01  2.84150828E+01 -4.33172018E+00  1.03608090E+01
  44   44   44     Cu   29  --   8.70022882E+01  2.71491170E+01  1.74627455E-02  1.04556762E+01
  45   45   45     Cu   29  --   9.18331524E+01  2.72839527E+01 -4.55567065E-01  1.04524558E+01
  46   46   46     Cu   29  --   9.40952406E+01  2.82199434E+01 -2.88334255E+00  1.03828683E+01
  47   47   47     Ag   47  --   1.28938456E+02  4.51059711E+01  8.87601445E+00  1.84135073E+01
  48   48   48     Ag   47  --   1.31416043E+02  4.47438551E+01 -1.19466473E-01  1.84356408E+01
------------------------------------------------------------------------------------------------
  Sum                            6.53242231E+03  7.70717277E+02  8.11872791E-12  3.56000001E+02
```

The error bar is the root of the sum of the squares of the two changes in each element's mean. It covers the settings and the choice between these two functionals, and not the choice of how to divide space.

| Element | First run (e) | Lighter settings (e) | HSE06 (e) | ± |
| --- | --- | --- | --- | --- |
| Na | +0.870 | +0.871 | +0.868 | 0.003 |
| Li | +0.918 | +0.917 | +0.912 | 0.006 |
| Cu | +0.600 | +0.600 | +0.587 | 0.013 |
| Ag | +0.568 | +0.568 | +0.575 | 0.007 |
| Cl | -0.810 | -0.810 | -0.806 | 0.004 |

Hirshfeld's rule divides space otherwise. It shares the density at each point among the atoms in proportion to their free, neutral densities, and usually gives smaller charges. Here it was applied to the smooth valence density of the first run.

```
* Integrated atomic properties
# Integrable properties 1 to 4
# Id   cp   ncp   Name  Z   mult     Volume            Pop             Lap          electrons
  1    1    1      Li   3   --   1.05614572E+02  2.88277460E+00  1.87430734E+00  2.86867198E+00
  2    2    2      Li   3   --   1.02856252E+02  2.87970872E+00  1.86287613E+00  2.86427544E+00
  3    3    3      Li   3   --   1.00723255E+02  2.90212009E+00  1.94480390E+00  2.88520478E+00
  4    4    4      Li   3   --   9.31353336E+01  2.89859063E+00  1.89044419E+00  2.88203300E+00
  5    5    5      Li   3   --   1.03275827E+02  2.89175404E+00  1.90669437E+00  2.87665431E+00
  6    6    6      Na   11  --   1.35920880E+02  1.08056025E+01  1.43320667E+00  6.81383597E+00
  7    7    7      Na   11  --   1.28867285E+02  1.08427536E+01  1.39873365E+00  6.81998378E+00
  8    8    8      Na   11  --   1.32060838E+02  1.07766065E+01  1.46295526E+00  6.82405418E+00
  9    9    9      Na   11  --   1.29313611E+02  1.07835983E+01  1.43579990E+00  6.82638002E+00
  10   10   10     Na   11  --   1.37729135E+02  1.07858744E+01  1.47082126E+00  6.81565561E+00
  11   11   11     Na   11  --   1.34619192E+02  1.07677834E+01  1.44978975E+00  6.81787232E+00
  12   12   12     Na   11  --   1.36288219E+02  1.07996184E+01  1.40209094E+00  6.80454645E+00
  13   13   13     Na   11  --   1.35270592E+02  1.09269805E+01  1.42184214E+00  6.82041544E+00
  14   14   14     Na   11  --   1.28690438E+02  1.08181042E+01  1.42451826E+00  6.82821384E+00
  15   15   15     Na   11  --   1.25146963E+02  1.07851257E+01  1.40809162E+00  6.82925575E+00
  16   16   16     Na   11  --   1.29317235E+02  1.08461592E+01  1.41248538E+00  6.81850021E+00
  17   17   17     Na   11  --   1.21758165E+02  1.08061681E+01  1.44896209E+00  6.83820461E+00
  18   18   18     Na   11  --   1.21306063E+02  1.08501343E+01  1.47086930E+00  6.83638058E+00
  19   19   19     Cl   17  --   1.45934680E+02  1.69371742E+01 -1.42288580E+00  7.16834890E+00
  20   20   20     Cl   17  --   1.54801573E+02  1.72868448E+01 -1.36332701E+00  7.20289986E+00
  21   21   21     Cl   17  --   1.36612481E+02  1.75081593E+01 -9.08767842E-01  7.13155457E+00
  22   22   22     Cl   17  --   1.54026478E+02  1.70738203E+01 -1.47660199E+00  7.18445947E+00
  23   23   23     Cl   17  --   1.40861538E+02  1.70044813E+01 -1.21387679E+00  7.17689546E+00
  24   24   24     Cl   17  --   1.59122997E+02  1.69530531E+01 -1.26760145E+00  7.19304341E+00
  25   25   25     Cl   17  --   1.53856215E+02  1.69482037E+01 -1.15665046E+00  7.17398162E+00
  26   26   26     Cl   17  --   1.37359956E+02  1.70227244E+01 -1.06986202E+00  7.15326639E+00
  27   27   27     Cl   17  --   1.57164047E+02  1.74073636E+01 -1.12168553E+00  7.20863616E+00
  28   28   28     Cl   17  --   1.58299381E+02  1.70791111E+01 -1.19051642E+00  7.19705914E+00
  29   29   29     Cl   17  --   1.55208861E+02  1.72113252E+01 -1.41638898E+00  7.19213146E+00
  30   30   30     Cl   17  --   1.42638314E+02  1.72218092E+01 -1.11424688E+00  7.18571534E+00
  31   31   31     Cl   17  --   1.45664562E+02  1.70668505E+01 -1.21836694E+00  7.18030288E+00
  32   32   32     Cl   17  --   1.41487219E+02  1.69218472E+01 -1.24653590E+00  7.12583175E+00
  33   33   33     Cl   17  --   1.43459783E+02  1.74219791E+01 -1.17677718E+00  7.13407995E+00
  34   34   34     Cl   17  --   1.48592930E+02  1.70897394E+01 -1.39188932E+00  7.20110097E+00
  35   35   35     Cl   17  --   1.62726479E+02  1.72367458E+01 -1.30428128E+00  7.22494764E+00
  36   36   36     Cl   17  --   1.51712376E+02  1.71507006E+01 -1.40737543E+00  7.18984932E+00
  37   37   37     Cl   17  --   1.41797227E+02  1.68972962E+01 -1.02066015E+00  7.13038845E+00
  38   38   38     Cl   17  --   1.53217695E+02  1.72398465E+01 -1.12897421E+00  7.15685673E+00
  39   39   39     Cl   17  --   1.51506510E+02  1.70671821E+01 -1.44308122E+00  7.18616481E+00
  40   40   40     Cl   17  --   1.40848960E+02  1.70480473E+01 -9.69386997E-01  7.16640227E+00
  41   41   41     Cl   17  --   1.35697930E+02  1.70669857E+01 -9.10265760E-01  7.12601651E+00
  42   42   42     Cl   17  --   1.44072061E+02  1.69605212E+01 -1.11357755E+00  7.14996824E+00
  43   43   43     Cu   29  --   1.21390666E+02  2.78919012E+01  3.17854070E-01  1.08127657E+01
  44   44   44     Cu   29  --   1.07494414E+02  2.89943695E+01  6.16464316E-02  1.08425971E+01
  45   45   45     Cu   29  --   1.14339195E+02  2.93507213E+01 -1.13108987E-01  1.08259816E+01
  46   46   46     Cu   29  --   1.22145660E+02  2.80515479E+01  2.26401669E-01  1.08182924E+01
  47   47   47     Ag   47  --   1.52577004E+02  4.52575568E+01  2.55426932E-01  1.87487587E+01
  48   48   48     Ag   47  --   1.55911263E+02  4.54438313E+01  1.86070824E-01  1.87415658E+01
------------------------------------------------------------------------------------------------
  Sum                            6.53242231E+03  7.70861197E+02 -1.94313954E-10  3.56000001E+02
```

critic2 took 48.1 s, reading the grids included, with 16 threads (Intel(R) Xeon(R) Processor).

| Element | Valence | Mean N | Hirshfeld charge (e) | Bader charge (e) |
| --- | --- | --- | --- | --- |
| Na | 7 | 6.823 | +0.177 | +0.870 |
| Li | 3 | 2.875 | +0.125 | +0.918 |
| Cu | 11 | 10.825 | +0.175 | +0.600 |
| Ag | 19 | 18.745 | +0.255 | +0.568 |
| Cl | 7 | 7.172 | -0.172 | -0.810 |

The nominal charges are oxidation states that were assumed with the composition, and not calculated, so they need not be this structure's. Against them the mean Bader charges are Na +0.87 for +1 (87%), Li +0.92 for +1 (92%), Cu +0.60 for +1 (60%), Ag +0.57 for +1 (57%) and Cl -0.81 for -1 (81%).

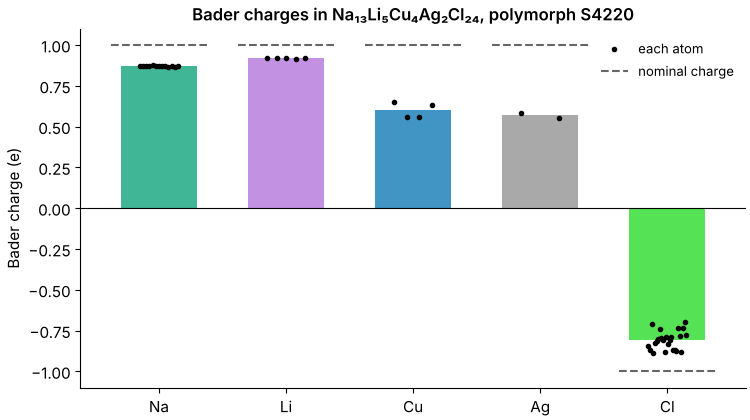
The Bader charge of each atom (dots) and each element's mean (bars), with the assumed nominal charges (dashed).

Neighbours are pairs with no third atom in the sphere that they span, and within 1.2 times either atom's nearest distance, with each distance scaled by the two covalent radii. A contact with under a fifth of the density of the densest one between the same elements is left out, as is one whose line dips twice. Along each pair's straight line the density of all electrons was interpolated, and its least value found. That lies close to the bond critical point of an unbent bond. It is low where closed shells touch, and higher where electrons are shared. Its place divides the distance into two radii.

| Pair | Distance (Å) | In the cell | Least density (e/Å³) | First radius (Å) | Second radius (Å) |
| --- | --- | --- | --- | --- | --- |
| Cu2–Cl23 | 2.190 | 1 | 0.575 | 1.01 | 1.18 |
| Cu3–Cl24 | 2.235 | 1 | 0.524 | 1.03 | 1.21 |
| Cu2–Cl19 | 2.242 | 1 | 0.512 | 1.03 | 1.21 |
| Cu3–Cl15 | 2.248 | 1 | 0.502 | 1.03 | 1.21 |
| Cu3–Cl14 | 2.262 | 1 | 0.487 | 1.04 | 1.22 |
| Cu4–Cl20 | 2.278 | 1 | 0.472 | 1.05 | 1.23 |
| Cu4–Cl3 | 2.289 | 1 | 0.459 | 1.03 | 1.26 |
| Cu2–Cl22 | 2.300 | 1 | 0.455 | 1.06 | 1.24 |
| Cu1–Cl7 | 2.348 | 1 | 0.407 | 1.06 | 1.29 |
| Cu1–Cl5 | 2.403 | 1 | 0.361 | 1.11 | 1.30 |
| Cu1–Cl8 | 2.427 | 1 | 0.342 | 1.09 | 1.33 |
| Cu1–Cl3 | 2.493 | 1 | 0.302 | 1.15 | 1.35 |
| Cu4–Cl13 | 2.514 | 1 | 0.289 | 1.16 | 1.36 |
| Cu4–Cl12 | 2.555 | 1 | 0.268 | 1.18 | 1.38 |
| Ag2–Cl10 | 2.619 | 1 | 0.304 | 1.28 | 1.34 |
| Ag2–Cl9 | 2.644 | 1 | 0.289 | 1.30 | 1.35 |
| Ag1–Cl6 | 2.669 | 1 | 0.280 | 1.31 | 1.36 |
| Ag1–Cl1 | 2.710 | 1 | 0.253 | 1.33 | 1.38 |
| Ag1–Cl3 | 2.716 | 1 | 0.250 | 1.33 | 1.39 |
| Ag2–Cl12 | 2.782 | 1 | 0.219 | 1.36 | 1.42 |
| Ag1–Cl8 | 2.783 | 1 | 0.218 | 1.36 | 1.42 |
| Ag1–Cl23 | 2.832 | 1 | 0.199 | 1.39 | 1.44 |
| Ag2–Cl8 | 2.880 | 1 | 0.181 | 1.41 | 1.47 |
| Ag1–Cl22 | 2.886 | 1 | 0.180 | 1.41 | 1.47 |
| Ag2–Cl19 | 2.903 | 1 | 0.179 | 1.42 | 1.48 |
| Cu2–Cu3 | 2.584 | 1 | 0.226 | 1.29 | 1.29 |
| Cu2–Ag2 | 2.731 | 1 | 0.209 | 1.31 | 1.42 |
| Cu2–Ag1 | 3.003 | 1 | 0.126 | 1.44 | 1.56 |
| Na13–Cl5 | 2.623 | 1 | 0.123 | 1.08 | 1.55 |
| Na2–Cl9 | 2.674 | 1 | 0.114 | 1.10 | 1.58 |
| Na11–Cl17 | 2.678 | 1 | 0.113 | 1.10 | 1.58 |
| Na6–Cl17 | 2.686 | 1 | 0.108 | 1.10 | 1.58 |
| Na10–Cl10 | 2.692 | 1 | 0.108 | 1.10 | 1.59 |
| Na12–Cl23 | 2.692 | 1 | 0.103 | 1.10 | 1.59 |
| Na4–Cl9 | 2.698 | 1 | 0.104 | 1.11 | 1.59 |
| Na9–Cl17 | 2.699 | 1 | 0.104 | 1.11 | 1.59 |
| Na12–Cl16 | 2.700 | 1 | 0.105 | 1.11 | 1.59 |
| Na4–Cl5 | 2.702 | 1 | 0.102 | 1.11 | 1.59 |
| Na10–Cl18 | 2.702 | 1 | 0.103 | 1.11 | 1.59 |
| Na3–Cl13 | 2.704 | 1 | 0.102 | 1.11 | 1.60 |
| Na12–Cl13 | 2.705 | 1 | 0.102 | 1.11 | 1.60 |
| Na2–Cl2 | 2.713 | 1 | 0.101 | 1.11 | 1.60 |
| Na10–Cl23 | 2.717 | 1 | 0.095 | 1.11 | 1.60 |
| Na12–Cl12 | 2.717 | 1 | 0.099 | 1.11 | 1.60 |
| Na3–Cl14 | 2.718 | 1 | 0.097 | 1.11 | 1.60 |
| Na2–Cl11 | 2.720 | 1 | 0.098 | 1.12 | 1.60 |
| Na9–Cl9 | 2.722 | 1 | 0.098 | 1.12 | 1.61 |
| Na7–Cl10 | 2.723 | 1 | 0.097 | 1.12 | 1.61 |
| Na8–Cl11 | 2.724 | 1 | 0.097 | 1.12 | 1.61 |
| Na4–Cl12 | 2.725 | 1 | 0.097 | 1.12 | 1.61 |
| Na8–Cl21 | 2.725 | 1 | 0.097 | 1.12 | 1.61 |
| Na1–Cl4 | 2.727 | 1 | 0.097 | 1.12 | 1.61 |
| Na6–Cl20 | 2.728 | 1 | 0.097 | 1.12 | 1.61 |
| Na1–Cl13 | 2.733 | 1 | 0.095 | 1.12 | 1.61 |
| Na8–Cl7 | 2.735 | 1 | 0.095 | 1.12 | 1.61 |
| Na11–Cl16 | 2.735 | 1 | 0.095 | 1.12 | 1.61 |
| Na4–Cl7 | 2.737 | 1 | 0.095 | 1.12 | 1.61 |
| Na3–Cl9 | 2.738 | 1 | 0.093 | 1.12 | 1.62 |
| Na5–Cl12 | 2.739 | 1 | 0.094 | 1.12 | 1.62 |
| Na7–Cl13 | 2.739 | 1 | 0.094 | 1.12 | 1.62 |
| Na12–Cl2 | 2.739 | 1 | 0.094 | 1.12 | 1.62 |
| Na11–Cl21 | 2.741 | 1 | 0.094 | 1.12 | 1.62 |
| Na10–Cl21 | 2.743 | 1 | 0.093 | 1.12 | 1.62 |
| Na9–Cl18 | 2.747 | 1 | 0.092 | 1.13 | 1.62 |
| Na6–Cl12 | 2.748 | 1 | 0.092 | 1.13 | 1.62 |
| Na8–Cl20 | 2.750 | 1 | 0.092 | 1.13 | 1.62 |
| Na13–Cl18 | 2.750 | 1 | 0.092 | 1.13 | 1.62 |
| Na13–Cl22 | 2.751 | 1 | 0.092 | 1.13 | 1.62 |
| Na1–Cl6 | 2.752 | 1 | 0.092 | 1.13 | 1.62 |
| Na8–Cl24 | 2.753 | 1 | 0.090 | 1.13 | 1.62 |
| Na12–Cl15 | 2.754 | 1 | 0.090 | 1.13 | 1.62 |
| Na9–Cl16 | 2.757 | 1 | 0.090 | 1.13 | 1.63 |
| Na13–Cl21 | 2.761 | 1 | 0.089 | 1.13 | 1.63 |
| Na3–Cl22 | 2.762 | 1 | 0.088 | 1.13 | 1.63 |
| Na10–Cl1 | 2.762 | 1 | 0.088 | 1.13 | 1.63 |
| Na3–Cl6 | 2.765 | 1 | 0.089 | 1.13 | 1.63 |
| Na9–Cl13 | 2.767 | 1 | 0.087 | 1.13 | 1.63 |
| Na7–Cl15 | 2.770 | 1 | 0.083 | 1.14 | 1.63 |
| Na9–Cl8 | 2.771 | 1 | 0.086 | 1.14 | 1.63 |
| Na8–Cl22 | 2.772 | 1 | 0.086 | 1.14 | 1.64 |
| Na13–Cl19 | 2.774 | 1 | 0.087 | 1.14 | 1.64 |
| Na5–Cl11 | 2.775 | 1 | 0.087 | 1.14 | 1.64 |
| Na5–Cl7 | 2.776 | 1 | 0.087 | 1.14 | 1.64 |
| Na4–Cl14 | 2.783 | 1 | 0.081 | 1.14 | 1.64 |
| Na5–Cl3 | 2.785 | 1 | 0.084 | 1.14 | 1.64 |
| Na2–Cl19 | 2.786 | 1 | 0.081 | 1.14 | 1.64 |
| Na1–Cl17 | 2.787 | 1 | 0.085 | 1.14 | 1.64 |
| Na6–Cl15 | 2.787 | 1 | 0.083 | 1.14 | 1.64 |
| Na7–Cl18 | 2.790 | 1 | 0.084 | 1.14 | 1.65 |
| Na2–Cl18 | 2.792 | 1 | 0.083 | 1.14 | 1.65 |
| Na5–Cl10 | 2.795 | 1 | 0.083 | 1.15 | 1.65 |
| Na10–Cl2 | 2.796 | 1 | 0.083 | 1.15 | 1.65 |
| Na1–Cl2 | 2.797 | 1 | 0.083 | 1.15 | 1.65 |
| Na11–Cl24 | 2.797 | 1 | 0.081 | 1.15 | 1.65 |
| Na4–Cl4 | 2.798 | 1 | 0.082 | 1.15 | 1.65 |
| Na7–Cl20 | 2.799 | 1 | 0.083 | 1.15 | 1.65 |
| Na2–Cl4 | 2.801 | 1 | 0.081 | 1.15 | 1.65 |
| Na13–Cl8 | 2.804 | 1 | 0.081 | 1.15 | 1.65 |
| Na7–Cl11 | 2.805 | 1 | 0.081 | 1.15 | 1.65 |
| Na6–Cl19 | 2.808 | 1 | 0.079 | 1.15 | 1.66 |
| Na5–Cl2 | 2.813 | 1 | 0.080 | 1.15 | 1.66 |
| Na11–Cl2 | 2.818 | 1 | 0.079 | 1.16 | 1.66 |
| Na11–Cl19 | 2.822 | 1 | 0.075 | 1.16 | 1.66 |
| Na6–Cl4 | 2.832 | 1 | 0.076 | 1.16 | 1.67 |
| Na3–Cl11 | 2.878 | 1 | 0.068 | 1.18 | 1.70 |
| Na1–Cl3 | 2.904 | 1 | 0.064 | 1.19 | 1.71 |
| Li4–Cl5 | 2.433 | 1 | 0.107 | 0.80 | 1.63 |
| Li4–Cl16 | 2.494 | 1 | 0.091 | 0.82 | 1.67 |
| Li3–Cl17 | 2.502 | 1 | 0.090 | 0.83 | 1.68 |
| Li2–Cl1 | 2.507 | 1 | 0.089 | 0.83 | 1.68 |
| Li5–Cl7 | 2.530 | 1 | 0.083 | 0.83 | 1.70 |
| Li3–Cl10 | 2.535 | 1 | 0.082 | 0.84 | 1.70 |
| Li2–Cl4 | 2.540 | 1 | 0.082 | 0.84 | 1.70 |
| Li4–Cl18 | 2.547 | 1 | 0.080 | 0.84 | 1.71 |
| Li1–Cl6 | 2.550 | 1 | 0.080 | 0.84 | 1.71 |
| Li2–Cl11 | 2.565 | 1 | 0.077 | 0.85 | 1.72 |
| Li5–Cl6 | 2.586 | 1 | 0.073 | 0.85 | 1.73 |
| Li5–Cl16 | 2.595 | 1 | 0.072 | 0.86 | 1.74 |
| Li1–Cl21 | 2.599 | 1 | 0.070 | 0.86 | 1.74 |
| Li5–Cl21 | 2.601 | 1 | 0.070 | 0.86 | 1.74 |
| Li1–Cl4 | 2.610 | 1 | 0.068 | 0.86 | 1.75 |
| Li2–Cl14 | 2.612 | 1 | 0.069 | 0.86 | 1.75 |
| Li3–Cl24 | 2.621 | 1 | 0.067 | 0.86 | 1.76 |
| Li1–Cl5 | 2.627 | 1 | 0.065 | 0.87 | 1.76 |
| Li1–Cl20 | 2.640 | 1 | 0.063 | 0.87 | 1.77 |
| Li3–Cl8 | 2.665 | 1 | 0.059 | 0.88 | 1.79 |
| Li2–Cl24 | 2.672 | 1 | 0.061 | 0.88 | 1.79 |
| Li5–Cl23 | 2.672 | 1 | 0.057 | 0.88 | 1.79 |
| Li4–Cl14 | 2.710 | 1 | 0.054 | 0.89 | 1.82 |
| Li5–Cl14 | 2.726 | 1 | 0.050 | 0.90 | 1.83 |
| Li4–Cl1 | 2.745 | 1 | 0.050 | 0.91 | 1.84 |
| Li3–Cl1 | 2.747 | 1 | 0.051 | 0.91 | 1.84 |
| Li4–Cl15 | 2.789 | 1 | 0.045 | 0.92 | 1.87 |
| Li3–Cl15 | 2.810 | 1 | 0.043 | 0.93 | 1.88 |
| Li1–Cl1 | 2.866 | 1 | 0.038 | 0.95 | 1.92 |
| Na13–Cu2 | 3.127 | 1 | 0.049 | 1.28 | 1.84 |
| Na12–Cu4 | 3.448 | 1 | 0.039 | 1.34 | 2.10 |
| Na13–Cu1 | 3.448 | 1 | 0.044 | 1.31 | 2.14 |
| Na4–Cu1 | 3.479 | 1 | 0.044 | 1.32 | 2.16 |
| Li2–Cu3 | 2.926 | 1 | 0.046 | 0.97 | 1.96 |
| Li3–Cu3 | 3.086 | 1 | 0.038 | 0.99 | 2.10 |
| Li4–Cu3 | 3.099 | 1 | 0.035 | 1.02 | 2.08 |
| Li3–Ag2 | 3.551 | 1 | 0.035 | 1.07 | 2.49 |
| Na9–Ag2 | 3.618 | 1 | 0.032 | 1.41 | 2.21 |
| Na1–Ag1 | 3.722 | 1 | 0.030 | 1.41 | 2.31 |
| Na10–Ag1 | 3.779 | 1 | 0.031 | 1.44 | 2.34 |
| Na3–Ag1 | 3.790 | 1 | 0.031 | 1.44 | 2.35 |
| Na1–Na3 | 3.687 | 1 | 0.030 | 1.51 | 2.18 |
| Na11–Na8 | 3.704 | 1 | 0.028 | 1.52 | 2.19 |
| Na11–Na9 | 3.717 | 1 | 0.034 | 2.27 | 1.45 |
| Na1–Na6 | 3.742 | 1 | 0.029 | 1.50 | 2.25 |
| Na5–Na7 | 3.746 | 1 | 0.028 | 1.54 | 2.21 |
| Na4–Na5 | 3.749 | 1 | 0.030 | 2.25 | 1.50 |
| Na7–Na8 | 3.765 | 1 | 0.028 | 1.51 | 2.26 |
| Na6–Na7 | 3.825 | 1 | 0.028 | 2.33 | 1.49 |

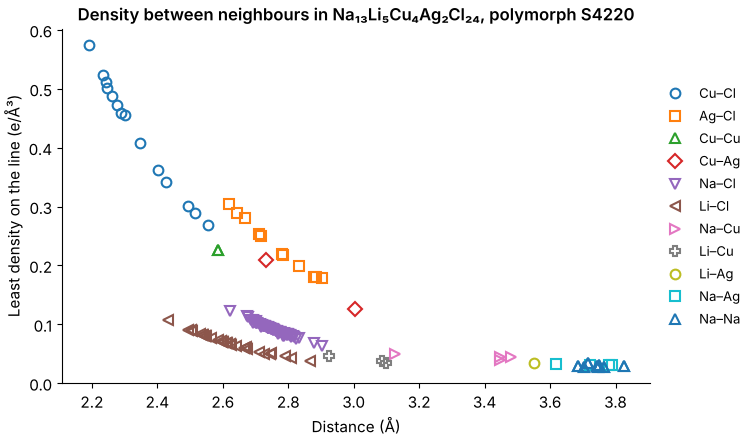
The least electron density on the straight line between each pair of neighbours, against their distance.

This is the density in e/Å³ along the densest contact of each pair of elements, against the share of the way from the first atom to the second.

| Share | Cu–Cl, 2.19 Å | Ag–Cl, 2.62 Å | Cu–Cu, 2.58 Å | Cu–Ag, 2.73 Å | Na–Cl, 2.62 Å | Li–Cl, 2.43 Å | Na–Cu, 3.13 Å | Li–Cu, 2.93 Å | Li–Ag, 3.55 Å | Na–Ag, 3.62 Å | Na–Na, 3.72 Å |
| --- | --- | --- | --- | --- | --- | --- | --- | --- | --- | --- | --- |
| 0.15 | 31.6 | 17.5 | 19.9 | 17 | 8.06 | 1.98 | 4.49 | 0.977 | 0.411 | 2.51 | 2.23 |
| 0.20 | 13.5 | 10 | 6.91 | 5.49 | 2.89 | 0.634 | 1.31 | 0.26 | 0.0937 | 0.613 | 0.527 |
| 0.25 | 5.31 | 4.58 | 2.5 | 1.93 | 1.03 | 0.232 | 0.4 | 0.086 | 0.0413 | 0.165 | 0.141 |
| 0.30 | 2.2 | 2 | 1.06 | 0.824 | 0.395 | 0.12 | 0.137 | 0.0498 | 0.0348 | 0.0575 | 0.0531 |
| 0.35 | 1.08 | 0.928 | 0.544 | 0.43 | 0.18 | 0.109 | 0.0641 | 0.0471 | 0.0367 | 0.0344 | 0.0357 |
| 0.40 | 0.68 | 0.491 | 0.332 | 0.272 | 0.124 | 0.138 | 0.0492 | 0.0547 | 0.0406 | 0.0319 | 0.0337 |
| 0.45 | 0.577 | 0.331 | 0.247 | 0.216 | 0.139 | 0.196 | 0.0537 | 0.0678 | 0.0459 | 0.0358 | 0.0348 |
| 0.50 | 0.617 | 0.306 | 0.226 | 0.214 | 0.199 | 0.29 | 0.0674 | 0.0881 | 0.0542 | 0.0443 | 0.0355 |
| 0.55 | 0.762 | 0.37 | 0.247 | 0.267 | 0.308 | 0.436 | 0.0922 | 0.122 | 0.0701 | 0.0601 | 0.0352 |
| 0.60 | 0.994 | 0.521 | 0.332 | 0.416 | 0.489 | 0.659 | 0.136 | 0.178 | 0.106 | 0.094 | 0.0346 |
| 0.65 | 1.31 | 0.777 | 0.547 | 0.778 | 0.77 | 0.98 | 0.217 | 0.294 | 0.191 | 0.174 | 0.0367 |
| 0.70 | 1.68 | 1.16 | 1.07 | 1.66 | 1.17 | 1.4 | 0.417 | 0.577 | 0.416 | 0.38 | 0.0539 |
| 0.75 | 2.04 | 1.62 | 2.53 | 3.81 | 1.66 | 1.85 | 0.976 | 1.37 | 1.09 | 0.995 | 0.141 |
| 0.80 | 2.97 | 2.1 | 6.96 | 8.69 | 2.15 | 2.39 | 2.91 | 4.02 | 3.21 | 2.96 | 0.526 |
| 0.85 | 9.88 | 4.3 | 20 | 16.2 | 4.31 | 5.98 | 10.5 | 13.5 | 9.41 | 8.91 | 2.23 |

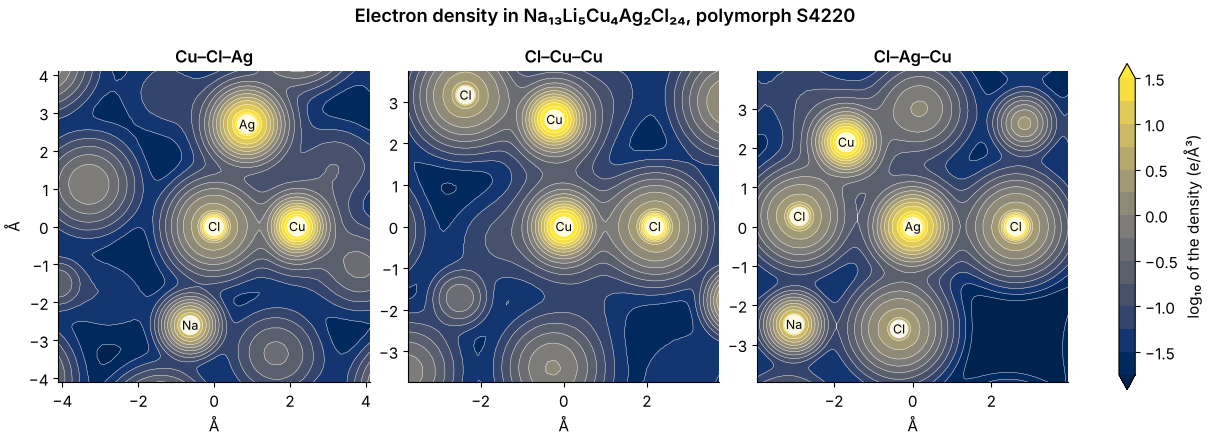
The density of all electrons in planes through Cu–Cl–Ag, Cl–Cu–Cu and Cl–Ag–Cu, with contours a quarter of a decade apart. Atoms within 0.35 Å of a plane are labelled.

The electron localisation function, ELF, is near 1 where electrons pair, 0.5 in a uniform gas, and near 0 between closed shells. It was found from the smooth valence orbitals on a grid of 64×64×70 points, so it is only qualitative near a nucleus, and means nothing inside the cores. These are its values along the same lines.

| Share | Cu–Cl | Ag–Cl | Cu–Cu | Cu–Ag | Na–Cl | Li–Cl | Na–Cu | Li–Cu | Li–Ag | Na–Ag | Na–Na |
| --- | --- | --- | --- | --- | --- | --- | --- | --- | --- | --- | --- |
| 0.25 | 0.09 | 0.59 | 0.20 | 0.22 | 0.34 | 0.10 | 0.26 | 0.02 | 0.01 | 0.11 | 0.07 |
| 0.30 | 0.14 | 0.47 | 0.24 | 0.23 | 0.19 | 0.02 | 0.06 | 0.01 | 0.01 | 0.01 | 0.01 |
| 0.35 | 0.15 | 0.30 | 0.22 | 0.20 | 0.05 | 0.04 | 0.01 | 0.02 | 0.03 | 0.01 | 0.01 |
| 0.40 | 0.14 | 0.16 | 0.20 | 0.18 | 0.01 | 0.24 | 0.02 | 0.05 | 0.04 | 0.02 | 0.02 |
| 0.45 | 0.23 | 0.11 | 0.19 | 0.15 | 0.12 | 0.64 | 0.04 | 0.09 | 0.04 | 0.03 | 0.03 |
| 0.50 | 0.45 | 0.16 | 0.17 | 0.13 | 0.47 | 0.80 | 0.08 | 0.12 | 0.05 | 0.04 | 0.03 |
| 0.55 | 0.69 | 0.39 | 0.18 | 0.15 | 0.76 | 0.85 | 0.11 | 0.14 | 0.06 | 0.06 | 0.03 |
| 0.60 | 0.82 | 0.68 | 0.19 | 0.21 | 0.84 | 0.88 | 0.13 | 0.16 | 0.08 | 0.09 | 0.02 |
| 0.65 | 0.85 | 0.82 | 0.22 | 0.31 | 0.87 | 0.89 | 0.15 | 0.17 | 0.14 | 0.14 | 0.01 |
| 0.70 | 0.84 | 0.86 | 0.24 | 0.44 | 0.89 | 0.89 | 0.17 | 0.20 | 0.23 | 0.23 | 0.01 |
| 0.75 | 0.79 | 0.85 | 0.20 | 0.56 | 0.87 | 0.86 | 0.21 | 0.22 | 0.38 | 0.38 | 0.07 |

| Pair | Mean ELF where the density is least |
| --- | --- |
| Cu–Cl | 0.19 |
| Ag–Cl | 0.11 |
| Cu–Cu | 0.17 |
| Cu–Ag | 0.11 |
| Na–Cl | 0.02 |
| Li–Cl | 0.01 |
| Na–Cu | 0.02 |
| Li–Cu | 0.01 |
| Li–Ag | 0.01 |
| Na–Ag | 0.01 |
| Na–Na | 0.02 |

Its maxima above 0.6 that lie over 0.45 Å from every nucleus mark bonding pairs, lone pairs, or the closed outer shell of an anion or a cation. One this close to a heavy atom can lie inside its core. In a void with almost no density the function is unreliable. Those over 0.5 Å beyond the nearest atom's covalent radius aren't listed. This is the highest beside each site.

| Nearest site | ELF | Fractional position | Distance (Å) | Next nearest | Its distance (Å) |
| --- | --- | --- | --- | --- | --- |
| Cl23 | 0.90 | 0.906 0.750 0.500 | 0.84 | Li5 | 1.84 |
| Cl3 | 0.90 | 0.594 0.547 0.857 | 0.79 | Na5 | 2.07 |
| Cl19 | 0.90 | 0.797 0.219 0.243 | 0.80 | Na6 | 2.02 |
| Cl24 | 0.89 | 0.234 0.375 0.500 | 0.77 | Li3 | 1.96 |
| Cl22 | 0.89 | 0.953 0.562 0.714 | 0.81 | Na3 | 1.97 |
| Cl20 | 0.89 | 0.000 0.328 0.871 | 0.78 | Na8 | 2.00 |
| Cl8 | 0.89 | 0.406 0.328 0.429 | 0.81 | Li3 | 1.87 |
| Cl5 | 0.89 | 0.484 0.016 0.614 | 0.81 | Li4 | 1.65 |
| Cl7 | 0.89 | 0.203 0.141 0.729 | 0.81 | Li5 | 1.74 |
| Cl15 | 0.89 | 0.047 0.578 0.271 | 0.79 | Na12 | 1.98 |
| Cl14 | 0.89 | 0.172 0.844 0.657 | 0.80 | Li5 | 1.93 |
| Cl10 | 0.89 | 0.453 0.562 0.243 | 0.80 | Na10 | 1.90 |
| Cl6 | 0.89 | 0.984 0.922 0.743 | 0.82 | Li5 | 1.77 |
| Cl1 | 0.89 | 0.484 0.703 0.614 | 0.80 | Li2 | 1.73 |
| Cl12 | 0.89 | 0.734 0.344 0.086 | 0.79 | Na6 | 2.00 |
| Cl9 | 0.89 | 0.406 0.000 0.057 | 0.82 | Na2 | 1.87 |
| Cl13 | 0.89 | 0.094 0.703 0.071 | 0.77 | Na7 | 1.99 |
| Cl17 | 0.89 | 0.125 0.125 0.157 | 0.79 | Na9 | 2.22 |
| Cl4 | 0.89 | 0.672 0.984 0.857 | 0.81 | Li1 | 1.82 |
| Cl16 | 0.88 | 0.141 0.984 0.500 | 0.78 | Li5 | 1.87 |
| Cl11 | 0.88 | 0.375 0.719 0.971 | 0.78 | Na2 | 1.95 |
| Cl21 | 0.88 | 0.828 0.047 0.614 | 0.78 | Li1 | 1.82 |
| Cl18 | 0.88 | 0.375 0.797 0.243 | 0.81 | Na7 | 1.99 |
| Cl2 | 0.88 | 0.750 0.812 0.114 | 0.79 | Na1 | 2.02 |
| Ag1 | 0.63 | 0.750 0.672 0.657 | 0.54 | Cl6 | 2.13 |
| Ag2 | 0.63 | 0.516 0.281 0.200 | 0.54 | Cl9 | 2.11 |

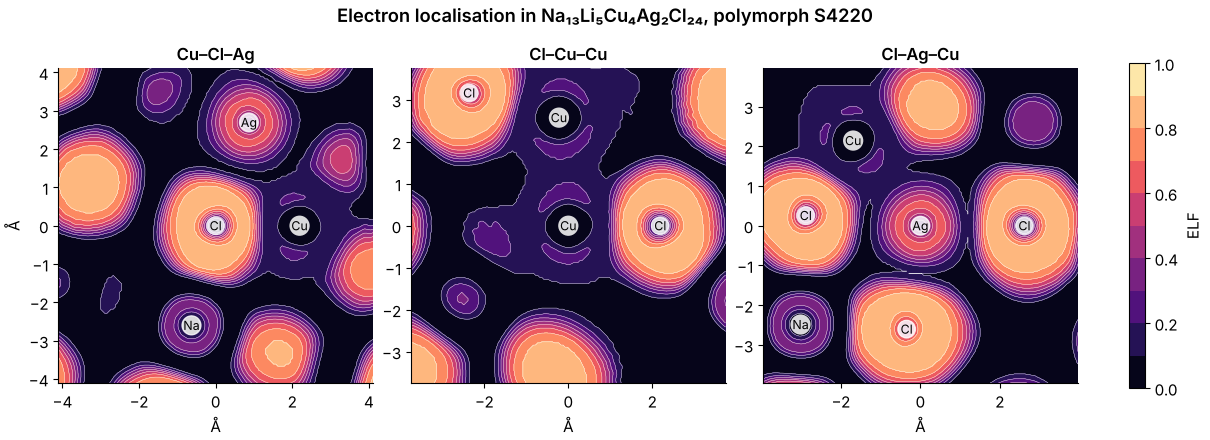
The electron localisation function of the valence electrons in planes through Cu–Cl–Ag, Cl–Cu–Cu and Cl–Ag–Cu. Atoms within 0.35 Å of a plane are labelled, and values inside their cores mean nothing. Any specks or ragged edges where the density is low are numerical noise.

VASP averages an electron's electrostatic energy in the smooth density over a small sphere round each nucleus. Between atoms of one element, a lower energy tends to bind the core electrons more tightly. It isn't a core level, which also feels exchange and correlation, and the true shape of the atom's own shells inside its sphere. So calculated core levels can split by more or less. These are VASP's values in eV, with the atoms in order of atomic number.

```
 average (electrostatic) potential at core
       1 -43.5360       2 -43.7184       3 -43.5199       4 -43.3954       5 -43.4580
       6 -51.0911       7 -51.0586       8 -51.0614       9 -50.9899      10 -51.1351
      11 -51.1262      12 -51.2272      13 -51.0219      14 -50.9151      15 -50.9870
      16 -51.0351      17 -50.9501      18 -51.1236      19-151.0565      20-150.9052
      21-151.4761      22-151.0746      23-151.0236      24-150.8499      25-151.0328
      26-151.4346      27-150.7866      28-150.9481      29-151.0719      30-151.1803
      31-151.1363      32-151.5097      33-151.4630      34-150.7587      35-150.6213
      36-150.9888      37-151.7297      38-151.1949      39-151.0317      40-151.3091
      41-151.6697      42-151.2934      43 -60.0795      44 -61.5212      45 -60.9919
      46 -60.2932      47 -95.7014      48 -95.9381
```

| Site | Energy at the core (eV) | Below the element's mean (eV) | Madelung potential of the Bader charges (V) | Of the nominal charges (V) |
| --- | --- | --- | --- | --- |
| Na1 | -51.091 | +0.04 | -7.75 | -9.22 |
| Na2 | -51.059 | 0.00 | -7.55 | -9.00 |
| Na3 | -51.061 | +0.01 | -7.84 | -9.30 |
| Na4 | -50.990 | -0.07 | -7.97 | -9.50 |
| Na5 | -51.135 | +0.08 | -7.73 | -9.19 |
| Na6 | -51.126 | +0.07 | -7.68 | -9.06 |
| Na7 | -51.227 | +0.17 | -7.65 | -9.27 |
| Na8 | -51.022 | -0.03 | -7.95 | -9.63 |
| Na9 | -50.915 | -0.14 | -7.83 | -9.24 |
| Na10 | -50.987 | -0.07 | -7.61 | -8.98 |
| Na11 | -51.035 | -0.02 | -7.59 | -9.01 |
| Na12 | -50.950 | -0.11 | -7.59 | -8.88 |
| Na13 | -51.124 | +0.07 | -7.28 | -8.19 |
| Li1 | -43.536 | +0.01 | -8.91 | -10.35 |
| Li2 | -43.718 | +0.19 | -8.27 | -9.21 |
| Li3 | -43.520 | -0.01 | -8.60 | -9.51 |
| Li4 | -43.395 | -0.13 | -8.55 | -9.63 |
| Li5 | -43.458 | -0.07 | -9.05 | -10.57 |
| Cu1 | -60.080 | -0.64 | -7.39 | -10.33 |
| Cu2 | -61.521 | +0.80 | -4.84 | -6.79 |
| Cu3 | -60.992 | +0.27 | -5.19 | -7.92 |
| Cu4 | -60.293 | -0.43 | -7.02 | -10.15 |
| Ag1 | -95.701 | -0.12 | -5.55 | -8.04 |
| Ag2 | -95.938 | +0.12 | -5.02 | -7.46 |
| Cl1 | -151.056 | -0.09 | +8.00 | +9.52 |
| Cl2 | -150.905 | -0.24 | +8.16 | +9.07 |
| Cl3 | -151.476 | +0.33 | +6.34 | +9.36 |
| Cl4 | -151.075 | -0.07 | +8.47 | +9.14 |
| Cl5 | -151.024 | -0.12 | +7.83 | +9.39 |
| Cl6 | -150.850 | -0.30 | +6.97 | +8.26 |
| Cl7 | -151.033 | -0.11 | +6.95 | +8.33 |
| Cl8 | -151.435 | +0.29 | +6.94 | +10.05 |
| Cl9 | -150.787 | -0.36 | +6.80 | +8.47 |
| Cl10 | -150.948 | -0.20 | +7.10 | +8.78 |
| Cl11 | -151.072 | -0.08 | +8.36 | +9.11 |
| Cl12 | -151.180 | +0.03 | +7.36 | +9.65 |
| Cl13 | -151.136 | -0.01 | +7.86 | +9.33 |
| Cl14 | -151.510 | +0.36 | +7.99 | +9.98 |
| Cl15 | -151.463 | +0.32 | +7.84 | +10.13 |
| Cl16 | -150.759 | -0.39 | +8.02 | +8.97 |
| Cl17 | -150.621 | -0.53 | +7.69 | +8.47 |
| Cl18 | -150.989 | -0.16 | +8.52 | +9.44 |
| Cl19 | -151.730 | +0.58 | +7.51 | +10.77 |
| Cl20 | -151.195 | +0.05 | +6.97 | +8.54 |
| Cl21 | -151.032 | -0.12 | +8.40 | +9.06 |
| Cl22 | -151.309 | +0.16 | +6.85 | +10.14 |
| Cl23 | -151.670 | +0.52 | +7.02 | +10.68 |
| Cl24 | -151.293 | +0.15 | +7.38 | +9.71 |

The Madelung potentials are Ewald sums over point charges at the other nuclei. A higher one binds electrons more tightly, but it leaves out the atom's own charge and the shapes of its neighbours, so it need not follow small shifts. Their energy, E = ½ Σ qV, is -3.08 eV per atom with the Bader charges and -4.61 with the nominal ones.

## Thermal expansion and heat capacity of polymorph S4220

The phonons here are calculated in the learned interatomic potential that was used for the structure search.

A harmonic crystal doesn't expand. A real one does because its frequencies change with strain, so that straining it can lower the phonons' free energy at the cost of some elastic energy. Two routes are taken. The first expands to first order about the static structure, which gives every direction. The second finds the least of the free energy over several volumes, which also gives the bulk modulus against temperature, but it keeps the static shape of the cell at each volume. Neither includes the change of frequency that the phonons' own amplitudes bring.

### Polymorph S4220

The structure (P1, 48 atoms) was taken from DFT and relaxed again in the learned potential, since phonons need a structure at rest in the forces that are used. Its volume went from 20.167 to 20.468 Å³ per atom, a change of 1.5%, and the furthest that an atom moved within the cell was 0.111 Å. The conventional cell is then a = 10.214, b = 10.299 and c = 11.492 Å, with α = 108.1°, β = 103.8° and γ = 111.3°.

The force constants come from moving each of the 48 atoms of the primitive cell by ±0.02 Å along three axes, in a supercell of 288 atoms whose shortest repeat is 19.9 Å. On a mesh of 8×8×6 wave vectors, which avoids Γ, the frequencies reach 9.64 THz and average 4.51 THz. The lowest is 0.10 THz, so none is imaginary.

The mesh's modes are spread as follows, per atom of the crystal. Each mode is divided among the elements by their shares of its kinetic energy.

| Frequency (THz) | All | Li | Na | Cl | Cu | Ag |
| --- | --- | --- | --- | --- | --- | --- |
| 0.00 to 0.32 | 0.0009 | 0.0000 | 0.0002 | 0.0004 | 0.0001 | 0.0001 |
| 0.32 to 0.64 | 0.0080 | 0.0002 | 0.0012 | 0.0040 | 0.0016 | 0.0010 |
| 0.64 to 0.96 | 0.0437 | 0.0021 | 0.0032 | 0.0163 | 0.0145 | 0.0077 |
| 0.96 to 1.28 | 0.1032 | 0.0019 | 0.0046 | 0.0270 | 0.0461 | 0.0235 |
| 1.28 to 1.61 | 0.1213 | 0.0020 | 0.0078 | 0.0360 | 0.0404 | 0.0352 |
| 1.61 to 1.93 | 0.1165 | 0.0028 | 0.0096 | 0.0422 | 0.0424 | 0.0195 |
| 1.93 to 2.25 | 0.0928 | 0.0027 | 0.0145 | 0.0471 | 0.0177 | 0.0108 |
| 2.25 to 2.57 | 0.1145 | 0.0036 | 0.0273 | 0.0708 | 0.0089 | 0.0039 |
| 2.57 to 2.89 | 0.1426 | 0.0041 | 0.0324 | 0.0865 | 0.0161 | 0.0036 |
| 2.89 to 3.21 | 0.1395 | 0.0048 | 0.0331 | 0.0911 | 0.0074 | 0.0032 |
| 3.21 to 3.53 | 0.1480 | 0.0056 | 0.0368 | 0.0988 | 0.0043 | 0.0025 |
| 3.53 to 3.85 | 0.1479 | 0.0053 | 0.0380 | 0.0995 | 0.0028 | 0.0022 |
| 3.85 to 4.18 | 0.1439 | 0.0061 | 0.0380 | 0.0955 | 0.0022 | 0.0021 |
| 4.18 to 4.50 | 0.1653 | 0.0091 | 0.0516 | 0.1005 | 0.0019 | 0.0022 |
| 4.50 to 4.82 | 0.1768 | 0.0142 | 0.0629 | 0.0963 | 0.0019 | 0.0014 |
| 4.82 to 5.14 | 0.1717 | 0.0144 | 0.0654 | 0.0884 | 0.0022 | 0.0012 |
| 5.14 to 5.46 | 0.1632 | 0.0156 | 0.0617 | 0.0829 | 0.0019 | 0.0011 |
| 5.46 to 5.78 | 0.1584 | 0.0209 | 0.0627 | 0.0726 | 0.0015 | 0.0008 |
| 5.78 to 6.10 | 0.1583 | 0.0189 | 0.0672 | 0.0698 | 0.0015 | 0.0010 |
| 6.10 to 6.42 | 0.1609 | 0.0195 | 0.0702 | 0.0690 | 0.0016 | 0.0006 |
| 6.42 to 6.75 | 0.1056 | 0.0131 | 0.0423 | 0.0477 | 0.0019 | 0.0005 |
| 6.75 to 7.07 | 0.0641 | 0.0185 | 0.0227 | 0.0210 | 0.0018 | 0.0003 |
| 7.07 to 7.39 | 0.0648 | 0.0186 | 0.0206 | 0.0229 | 0.0025 | 0.0002 |
| 7.39 to 7.71 | 0.0689 | 0.0194 | 0.0161 | 0.0277 | 0.0056 | 0.0001 |
| 7.71 to 8.03 | 0.0726 | 0.0193 | 0.0086 | 0.0372 | 0.0074 | 0.0001 |
| 8.03 to 8.35 | 0.0348 | 0.0125 | 0.0047 | 0.0150 | 0.0025 | 0.0001 |
| 8.35 to 8.67 | 0.0201 | 0.0095 | 0.0021 | 0.0065 | 0.0019 | 0.0000 |
| 8.67 to 8.99 | 0.0289 | 0.0169 | 0.0029 | 0.0072 | 0.0018 | 0.0001 |
| 8.99 to 9.32 | 0.0390 | 0.0257 | 0.0033 | 0.0082 | 0.0016 | 0.0001 |
| 9.32 to 9.64 | 0.0240 | 0.0054 | 0.0010 | 0.0118 | 0.0058 | 0.0000 |

#### Heat capacity and entropy

With x = hν/kT, a mode adds k·x²eˣ/(eˣ − 1)² to the heat capacity, k[x/(eˣ − 1) − ln(1 − e⁻ˣ)] to the entropy, and hν/2 + kT ln(1 − e⁻ˣ) to the free energy. These are averaged over the mesh, and given per atom. The mean square frequency is 24.60 THz², which corresponds to a Debye temperature of (h/k)·√(5⟨ν²⟩/3) = 307 K.

| T (K) | Free energy (meV) | Energy (meV) | Entropy (k) | Cv (k) | Cv (J/(g K)) |
| --- | --- | --- | --- | --- | --- |
| 0 | 27.98 | 27.98 | 0.0000 | 0.0000 | 0.0000 |
| 30 | 27.81 | 28.40 | 0.2289 | 0.4727 | 0.1140 |
| 40 | 27.54 | 28.92 | 0.4023 | 0.7488 | 0.1807 |
| 50 | 27.11 | 29.69 | 0.5995 | 1.0277 | 0.2479 |
| 75 | 25.24 | 32.58 | 1.1353 | 1.6248 | 0.3920 |
| 100 | 22.22 | 36.55 | 1.6630 | 2.0350 | 0.4910 |
| 125 | 18.11 | 41.25 | 2.1480 | 2.3025 | 0.5555 |
| 150 | 13.00 | 46.41 | 2.5845 | 2.4790 | 0.5981 |
| 200 | 0.21 | 57.58 | 3.3290 | 2.6830 | 0.6473 |
| 250 | −15.49 | 69.39 | 3.9403 | 2.7891 | 0.6729 |
| 300 | −33.61 | 81.55 | 4.4547 | 2.8503 | 0.6876 |
| 350 | −53.78 | 93.92 | 4.8971 | 2.8886 | 0.6969 |
| 400 | −75.73 | 106.43 | 5.2846 | 2.9139 | 0.7030 |
| 450 | −99.26 | 119.02 | 5.6289 | 2.9315 | 0.7072 |
| 500 | −124.19 | 131.68 | 5.9385 | 2.9443 | 0.7103 |
| 600 | −177.75 | 157.13 | 6.4769 | 2.9611 | 0.7144 |
| 700 | −235.58 | 182.70 | 6.9342 | 2.9713 | 0.7168 |
| 800 | −297.09 | 208.33 | 7.3314 | 2.9779 | 0.7184 |
| 900 | −361.80 | 234.01 | 7.6824 | 2.9825 | 0.7195 |
| 1000 | −429.38 | 259.73 | 7.9968 | 2.9858 | 0.7203 |

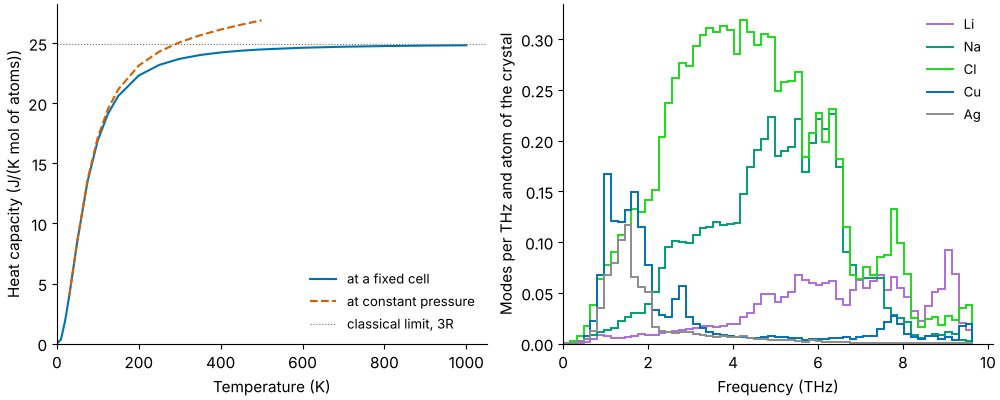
The lattice's heat capacity in S4220 (left), and the density of the phonons from which it comes, divided among the elements by their shares of each mode's kinetic energy (right). The curve at constant pressure ends before the strain from warming passes 1.7% in the mean or 3% in one direction.

#### Stiffness

The cell was strained by ±0.6% in each of the six Voigt directions, with shears as engineering strains, and its atoms were relaxed each time. x, y and z are the Cartesian axes in which the conventional cell's unit vectors are a = (1.000, 0.000, 0.000), b = (−0.364, 0.931, 0.000), c = (−0.239, −0.426, 0.872). Stresses are in GPa, and positive in tension.

| Strain | xx | yy | zz | yz | xz | xy | Energy (meV/atom) | Largest shift (Å) |
| --- | --- | --- | --- | --- | --- | --- | --- | --- |
| +xx | 0.259 | 0.105 | 0.105 | −0.005 | −0.006 | 0.006 | 0.100 | 0.029 |
| −xx | −0.275 | −0.114 | −0.113 | 0.004 | 0.006 | 0.000 | 0.105 | 0.018 |
| +yy | 0.104 | 0.245 | 0.097 | −0.028 | −0.008 | 0.011 | 0.095 | 0.050 |
| −yy | −0.115 | −0.260 | −0.109 | 0.023 | 0.010 | −0.005 | 0.101 | 0.021 |
| +zz | 0.105 | 0.100 | 0.262 | −0.020 | −0.007 | 0.009 | 0.103 | 0.041 |
| −zz | −0.113 | −0.110 | −0.279 | 0.017 | 0.009 | −0.006 | 0.108 | 0.021 |
| +yz | −0.006 | −0.027 | −0.021 | 0.065 | −0.003 | 0.005 | 0.025 | 0.028 |
| −yz | 0.003 | 0.023 | 0.017 | −0.066 | 0.004 | −0.002 | 0.025 | 0.024 |
| +xz | −0.008 | −0.009 | −0.009 | −0.003 | 0.075 | −0.004 | 0.031 | 0.015 |
| −xz | 0.004 | 0.009 | 0.007 | 0.004 | −0.075 | 0.003 | 0.031 | 0.015 |
| +xy | 0.001 | 0.003 | 0.004 | 0.002 | −0.004 | 0.069 | 0.028 | 0.037 |
| −xy | −0.005 | −0.011 | −0.008 | −0.004 | 0.003 | −0.069 | 0.028 | 0.039 |

Each column of the stiffness is the difference between two such stresses over 0.012. So C₁₁ = (0.259 − (−0.275))/0.012 = 44.5 GPa. Making the matrix symmetric and giving it the relaxed structure's symmetry changes no entry by more than 0.2 GPa.

| C (GPa) | xx | yy | zz | yz | xz | xy |
| --- | --- | --- | --- | --- | --- | --- |
| xx | 44.5 | 18.2 | 18.2 | −0.7 | −1.0 | 0.5 |
| yy | 18.2 | 42.1 | 17.3 | −4.2 | −1.5 | 1.2 |
| zz | 18.2 | 17.3 | 45.1 | −3.1 | −1.3 | 1.2 |
| yz | −0.7 | −4.2 | −3.1 | 10.9 | −0.6 | 0.5 |
| xz | −1.0 | −1.5 | −1.3 | −0.6 | 12.5 | −0.6 |
| xy | 0.5 | 1.2 | 1.2 | 0.5 | −0.6 | 11.4 |

Its least eigenvalue is 9.7 GPa, so it resists every strain. Its inverse is the compliance S, and one over the sum of S's upper left nine entries is the static bulk modulus under even pressure, 25.6 GPa.

#### Grüneisen parameters

The force constants were calculated again in each of the twelve strained cells. A mode with eigenvector e and angular frequency ω then has γᵢ = −⟨e|∂D/∂εᵢ|e⟩/(2ω²) = −∂ln ω/∂εᵢ, where D is the dynamical matrix, and its volume parameter is the mean of γ along x, y and z. The optical modes at Γ are these. Modes within 0.005 THz share their mean. No separate long-range electric term is added to the phonons, so the splitting of longitudinal from transverse optical modes is missing at Γ and rough near it.

| Mode | THz | Mostly | γ xx | γ yy | γ zz | γ volume |
| --- | --- | --- | --- | --- | --- | --- |
| 4 | 0.89 | Cl 51% | 10.73 | 10.69 | 8.74 | 10.05 |
| 5 | 1.01 | Cu 56% | −0.67 | 0.03 | −0.57 | −0.40 |
| 6 | 1.08 | Cu 71% | 1.84 | −7.28 | 1.70 | −1.25 |
| 7 | 1.20 | Cu 56% | 4.71 | −0.53 | 3.09 | 2.43 |
| 8 | 1.24 | Cu 44% | 3.68 | −2.20 | −0.14 | 0.45 |
| 9 | 1.33 | Cu 50% | 2.18 | −1.05 | 0.78 | 0.64 |
| 10 | 1.41 | Ag 40% | 3.84 | 0.66 | 1.47 | 1.99 |
| 11 | 1.47 | Cu 34% | 1.80 | 1.98 | 2.12 | 1.97 |
| 12 | 1.50 | Ag 33% | 1.35 | 0.74 | 0.31 | 0.80 |
| 13 | 1.52 | Ag 46% | 1.23 | 2.95 | 2.76 | 2.32 |
| 14 | 1.59 | Ag 44% | 1.94 | 0.68 | 0.10 | 0.91 |
| 15 | 1.65 | Cl 40% | 1.27 | 4.01 | 3.70 | 2.99 |
| 16 | 1.68 | Cu 51% | 1.24 | 3.15 | 2.40 | 2.26 |
| 17 | 1.76 | Cu 51% | 1.01 | 2.10 | 0.64 | 1.25 |
| 18 | 1.85 | Cu 40% | 2.39 | 1.71 | 1.19 | 1.76 |
| 19 | 1.88 | Cl 42% | 1.36 | 1.72 | 1.23 | 1.44 |
| 20 | 1.95 | Cl 40% | 1.58 | 1.06 | 1.64 | 1.43 |
| 21 | 2.01 | Cl 47% | 1.69 | 0.14 | 0.38 | 0.74 |
| 22 | 2.10 | Cl 54% | 1.99 | 2.56 | 1.81 | 2.12 |
| 23 | 2.27 | Cl 60% | 2.02 | 0.70 | 0.81 | 1.18 |
| 24 | 2.31 | Cl 60% | 2.20 | 1.36 | 1.09 | 1.55 |
| 25 | 2.33 | Cl 65% | 1.46 | 1.21 | 1.75 | 1.47 |
| 26 | 2.42 | Cl 65% | 1.26 | 0.52 | 1.16 | 0.98 |
| 27 | 2.51 | Cl 64% | 0.52 | 1.11 | 1.29 | 0.98 |
| 28 | 2.52 | Cl 61% | 1.07 | 0.98 | 0.97 | 1.01 |
| 29 | 2.53 | Cl 62% | 3.24 | 3.78 | 3.04 | 3.35 |
| 30 | 2.63 | Cl 68% | 0.92 | 1.15 | 0.84 | 0.97 |
| 31 | 2.66 | Cl 63% | 1.54 | 1.41 | 0.97 | 1.30 |
| 32 | 2.67 | Cl 58% | 1.71 | 1.70 | 1.40 | 1.61 |
| 33 | 2.69 | Cl 53% | 2.70 | 1.57 | 1.50 | 1.92 |
| 34 | 2.79 | Cl 62% | 1.84 | 1.52 | 1.39 | 1.59 |
| 35 | 2.85 | Cl 50% | 2.14 | 1.66 | 1.64 | 1.81 |
| 36 | 2.90 | Cl 68% | 1.48 | 1.33 | 1.57 | 1.46 |
| 37 | 2.95 | Cl 64% | 1.63 | 2.37 | 2.23 | 2.08 |
| 38 | 3.00 | Cl 66% | 0.96 | 0.63 | 0.85 | 0.82 |
| 39 | 3.02 | Cl 71% | 2.45 | 1.39 | 1.44 | 1.76 |
| 40 | 3.09 | Cl 64% | 1.56 | 1.65 | 1.36 | 1.53 |
| 41 | 3.17 | Cl 62% | 1.64 | 1.24 | 1.34 | 1.41 |
| 42 | 3.18 | Cl 59% | 2.14 | 1.76 | 1.92 | 1.94 |
| 43 | 3.23 | Cl 71% | 2.57 | 3.22 | 3.28 | 3.03 |
| 44 | 3.33 | Cl 68% | 1.57 | 1.16 | 1.52 | 1.42 |
| 45 | 3.34 | Cl 66% | 1.34 | 1.27 | 1.04 | 1.22 |
| 46 | 3.37 | Cl 71% | 1.84 | 1.82 | 1.66 | 1.78 |
| 47 | 3.41 | Cl 65% | 1.78 | 1.15 | 1.13 | 1.35 |
| 48 | 3.45 | Cl 71% | 1.88 | 1.83 | 1.85 | 1.85 |
| 49 | 3.47 | Cl 71% | 1.24 | 1.14 | 1.33 | 1.24 |
| 50 | 3.51 | Cl 67% | 1.63 | 1.53 | 1.37 | 1.51 |
| 51 | 3.56 | Cl 68% | 1.38 | 0.83 | 1.40 | 1.20 |
| 52 | 3.65 | Cl 66% | 1.69 | 1.01 | 1.25 | 1.32 |
| 53 | 3.67 | Cl 71% | 1.30 | 1.35 | 1.47 | 1.38 |
| 54 | 3.74 | Cl 63% | 2.05 | 2.00 | 2.01 | 2.02 |
| 55 | 3.80 | Cl 65% | 1.35 | 1.72 | 2.05 | 1.71 |
| 56 | 3.83 | Cl 71% | 1.52 | 1.60 | 1.69 | 1.60 |
| 57 | 3.90 | Cl 65% | 1.29 | 0.98 | 1.12 | 1.13 |
| 58 | 3.97 | Cl 65% | 1.38 | 1.22 | 1.42 | 1.34 |
| 59 | 4.00 | Cl 67% | 1.02 | 0.93 | 1.31 | 1.09 |
| 60 | 4.03 | Cl 64% | 1.22 | 1.14 | 1.24 | 1.20 |
| 61 | 4.05 | Cl 65% | 1.31 | 1.34 | 1.37 | 1.34 |
| 62 | 4.07 | Cl 60% | 1.86 | 1.88 | 2.05 | 1.93 |
| 63 | 4.21 | Cl 63% | 1.97 | 1.32 | 1.96 | 1.75 |
| 64 | 4.25 | Cl 55% | 1.53 | 1.58 | 1.94 | 1.69 |
| 65 | 4.27 | Cl 64% | 1.67 | 1.40 | 1.83 | 1.63 |
| 66 | 4.28 | Cl 65% | 1.53 | 1.37 | 1.79 | 1.56 |
| 67 | 4.31 | Cl 66% | 1.18 | 1.92 | 2.11 | 1.74 |
| 68 | 4.34 | Cl 53% | 1.64 | 1.28 | 1.59 | 1.50 |
| 69 | 4.37 | Cl 63% | 1.40 | 1.48 | 1.79 | 1.56 |
| 70 | 4.42 | Cl 62% | 1.35 | 1.35 | 1.64 | 1.45 |
| 71 | 4.43 | Cl 59% | 2.11 | 2.14 | 2.14 | 2.13 |
| 72 | 4.47 | Cl 54% | 2.41 | 2.29 | 2.41 | 2.37 |
| 73 | 4.52 | Cl 55% | 2.16 | 1.37 | 2.11 | 1.88 |
| 74 | 4.59 | Cl 63% | 1.64 | 1.59 | 2.24 | 1.82 |
| 75 | 4.60 | Cl 52% | 1.90 | 1.50 | 1.96 | 1.79 |
| 76 | 4.62 | Cl 55% | 1.43 | 1.71 | 2.02 | 1.72 |
| 77 | 4.67 | Cl 53% | 1.66 | 1.98 | 2.09 | 1.91 |
| 78 | 4.69 | Cl 63% | 1.98 | 1.99 | 2.11 | 2.02 |
| 79 | 4.75 | Cl 58% | 2.40 | 1.53 | 1.86 | 1.93 |
| 80 | 4.76 | Cl 58% | 1.77 | 1.29 | 2.04 | 1.70 |
| 81 | 4.78 | Cl 58% | 1.92 | 2.14 | 2.17 | 2.08 |
| 82 | 4.83 | Cl 48% | 1.33 | 1.54 | 1.74 | 1.54 |
| 83 | 4.88 | Na 51% | 1.19 | 1.81 | 2.44 | 1.81 |
| 84 | 4.91 | Cl 61% | 1.89 | 2.27 | 2.43 | 2.19 |
| 85 | 4.94 | Cl 59% | 1.79 | 1.48 | 2.22 | 1.83 |
| 86 | 4.99 | Cl 57% | 2.35 | 1.83 | 1.81 | 1.99 |
| 87 | 5.03 | Na 50% | 1.31 | 1.78 | 2.73 | 1.94 |
| 88 | 5.05 | Cl 45% | 2.71 | 1.22 | 1.75 | 1.89 |
| 89 | 5.11 | Cl 46% | 1.75 | 1.63 | 1.87 | 1.75 |
| 90 | 5.14 | Cl 61% | 1.48 | 1.39 | 1.88 | 1.58 |
| 91 | 5.20 | Cl 48% | 2.01 | 2.06 | 2.35 | 2.14 |
| 92 | 5.23 | Na 44% | 1.65 | 1.76 | 2.07 | 1.83 |
| 93 | 5.26 | Cl 52% | 2.44 | 1.45 | 1.42 | 1.77 |
| 94 | 5.35 | Na 50% | 2.08 | 2.06 | 1.85 | 2.00 |
| 95 | 5.37 | Cl 55% | 2.10 | 2.63 | 2.59 | 2.44 |
| 96 | 5.38 | Cl 48% | 1.80 | 1.89 | 2.00 | 1.90 |
| 97 | 5.42 | Cl 48% | 1.57 | 1.77 | 2.84 | 2.06 |
| 98 | 5.50 | Cl 43% | 2.00 | 1.45 | 1.59 | 1.68 |
| 99 | 5.55 | Cl 50% | 2.54 | 1.47 | 1.34 | 1.78 |
| 100 | 5.57 | Cl 50% | 1.59 | 1.85 | 1.91 | 1.78 |
| 101 | 5.64 | Na 38% | 1.94 | 1.64 | 1.93 | 1.84 |
| 102 | 5.64 | Na 43% | 1.65 | 1.48 | 1.76 | 1.63 |
| 103 | 5.69 | Cl 49% | 1.65 | 1.60 | 1.81 | 1.69 |
| 104 | 5.74 | Cl 43% | 2.50 | 1.55 | 1.74 | 1.93 |
| 105 | 5.82 | Cl 50% | 1.67 | 1.36 | 1.78 | 1.60 |
| 106 | 5.83 | Na 55% | 1.97 | 1.75 | 1.76 | 1.83 |
| 107 | 5.89 | Na 47% | 2.04 | 1.93 | 1.84 | 1.93 |
| 108 | 5.92 | Cl 47% | 1.74 | 1.36 | 1.93 | 1.68 |
| 109 | 5.96 | Cl 48% | 1.66 | 1.13 | 1.46 | 1.42 |
| 110 | 6.01 | Cl 47% | 1.80 | 1.56 | 2.07 | 1.81 |
| 111 | 6.07 | Cl 47% | 1.56 | 1.57 | 1.71 | 1.61 |
| 112 | 6.10 | Na 51% | 1.58 | 1.53 | 2.34 | 1.82 |
| 113 | 6.12 | Na 39% | 2.01 | 1.69 | 1.61 | 1.77 |
| 114 | 6.21 | Na 45% | 1.62 | 1.21 | 1.50 | 1.44 |
| 115 | 6.24 | Cl 50% | 2.02 | 1.82 | 1.51 | 1.78 |
| 116 | 6.29 | Na 45% | 2.16 | 1.50 | 1.62 | 1.76 |
| 117 | 6.30 | Cl 46% | 1.59 | 1.19 | 1.49 | 1.42 |
| 118 | 6.33 | Na 54% | 2.00 | 1.58 | 1.55 | 1.71 |
| 119 | 6.36 | Cl 49% | 1.52 | 1.30 | 1.33 | 1.38 |
| 120 | 6.40 | Na 45% | 1.74 | 1.69 | 1.60 | 1.68 |
| 121 | 6.44 | Na 52% | 1.53 | 1.93 | 1.68 | 1.71 |
| 122 | 6.51 | Na 49% | 2.41 | 2.02 | 1.72 | 2.05 |
| 123 | 6.58 | Na 51% | 1.42 | 1.28 | 1.34 | 1.35 |
| 124 | 6.62 | Cl 52% | 1.34 | 1.34 | 1.17 | 1.28 |
| 125 | 6.76 | Cl 46% | 2.06 | 1.50 | 1.28 | 1.61 |
| 126 | 6.87 | Na 49% | 1.62 | 1.23 | 0.81 | 1.22 |
| 127 | 6.92 | Li 37% | 0.79 | 0.85 | 1.04 | 0.89 |
| 128 | 7.06 | Cl 37% | 0.91 | 1.31 | 0.89 | 1.04 |
| 129 | 7.22 | Cl 47% | 0.97 | 1.08 | 1.40 | 1.15 |
| 130 | 7.27 | Cl 40% | 1.38 | 1.59 | 1.71 | 1.56 |
| 131 | 7.41 | Na 39% | 1.09 | 0.70 | 0.87 | 0.89 |
| 132 | 7.46 | Cl 36% | 1.18 | 1.03 | 0.91 | 1.04 |
| 133 | 7.65 | Cl 41% | 0.76 | 0.12 | 0.46 | 0.45 |
| 134 | 7.67 | Cl 39% | 0.94 | 0.42 | 0.32 | 0.56 |
| 135 | 7.76 | Cl 48% | 0.36 | 0.36 | 0.56 | 0.42 |
| 136 | 7.84 | Cl 59% | 0.34 | −0.07 | 0.49 | 0.25 |
| 137 | 7.91 | Li 43% | 0.65 | −0.22 | 0.14 | 0.19 |
| 138 | 7.98 | Cl 79% | 0.68 | 0.63 | 0.55 | 0.62 |
| 139 | 8.14 | Cl 43% | 0.48 | 0.34 | 1.23 | 0.68 |
| 140 | 8.60 | Li 61% | 0.74 | 0.20 | 0.43 | 0.45 |
| 141 | 8.79 | Li 54% | 0.84 | 0.54 | 0.97 | 0.78 |
| 142 | 9.01 | Li 79% | 0.54 | −0.09 | −0.29 | 0.06 |
| 143 | 9.13 | Li 64% | 0.96 | 0.37 | 1.05 | 0.79 |
| 144 | 9.41 | Cl 58% | 0.45 | 0.45 | 0.41 | 0.44 |

Over the whole mesh, with the branches numbered by frequency at each wave vector:

| Branch | Range (THz) | Mean γ | Its standard deviation | Heat capacity at 300 K (k) | Mostly |
| --- | --- | --- | --- | --- | --- |
| 1 | 0.10 to 0.93 | 8.68 | 5.99 | 0.994 | Cl 45% |
| 2 | 0.22 to 1.01 | 2.45 | 2.49 | 0.999 | Cu 36% |
| 3 | 0.42 to 1.06 | 3.91 | 3.80 | 0.998 | Cu 39% |
| 4 | 0.87 to 1.10 | 0.44 | 2.61 | 0.998 | Cu 49% |
| 5 | 1.00 to 1.15 | 0.40 | 1.94 | 0.997 | Cu 50% |
| 6 | 1.07 to 1.23 | 1.22 | 1.47 | 0.997 | Cu 40% |
| 7 | 1.16 to 1.30 | 1.60 | 1.23 | 0.997 | Cu 40% |
| 8 | 1.21 to 1.37 | 1.18 | 1.04 | 0.997 | Cu 38% |
| 9 | 1.29 to 1.42 | 1.27 | 0.93 | 0.996 | Cu 34% |
| 10 | 1.35 to 1.46 | 1.63 | 0.68 | 0.996 | Cu 33% |
| 11 | 1.41 to 1.52 | 1.59 | 0.56 | 0.995 | Cu 32% |
| 12 | 1.46 to 1.57 | 1.57 | 0.45 | 0.995 | Ag 31% |
| 13 | 1.50 to 1.61 | 1.57 | 0.53 | 0.995 | Cu 35% |
| 14 | 1.56 to 1.66 | 1.55 | 0.35 | 0.994 | Cu 39% |
| 15 | 1.62 to 1.72 | 1.72 | 0.39 | 0.994 | Cu 39% |
| 16 | 1.67 to 1.77 | 1.62 | 0.44 | 0.994 | Cu 38% |
| 17 | 1.73 to 1.86 | 1.79 | 0.43 | 0.993 | Cl 39% |
| 18 | 1.79 to 1.90 | 1.53 | 0.39 | 0.993 | Cl 36% |
| 19 | 1.84 to 1.97 | 1.57 | 0.50 | 0.992 | Cl 41% |
| 20 | 1.89 to 2.04 | 1.48 | 0.42 | 0.992 | Cl 41% |
| 21 | 1.97 to 2.09 | 1.28 | 0.36 | 0.991 | Cl 46% |
| 22 | 2.00 to 2.17 | 1.44 | 0.33 | 0.991 | Cl 55% |
| 23 | 2.09 to 2.28 | 1.32 | 0.29 | 0.990 | Cl 59% |
| 24 | 2.17 to 2.33 | 1.42 | 0.30 | 0.989 | Cl 61% |
| 25 | 2.22 to 2.39 | 1.45 | 0.27 | 0.989 | Cl 62% |
| 26 | 2.28 to 2.44 | 1.36 | 0.31 | 0.988 | Cl 61% |
| 27 | 2.36 to 2.53 | 1.37 | 0.40 | 0.987 | Cl 61% |
| 28 | 2.43 to 2.58 | 1.41 | 0.34 | 0.987 | Cl 62% |
| 29 | 2.47 to 2.62 | 1.39 | 0.32 | 0.986 | Cl 62% |
| 30 | 2.54 to 2.67 | 1.41 | 0.24 | 0.986 | Cl 62% |
| 31 | 2.61 to 2.71 | 1.48 | 0.30 | 0.985 | Cl 61% |
| 32 | 2.66 to 2.75 | 1.58 | 0.33 | 0.985 | Cl 60% |
| 33 | 2.70 to 2.81 | 1.63 | 0.32 | 0.984 | Cl 58% |
| 34 | 2.74 to 2.84 | 1.65 | 0.31 | 0.984 | Cl 59% |
| 35 | 2.77 to 2.88 | 1.57 | 0.28 | 0.983 | Cl 61% |
| 36 | 2.83 to 2.93 | 1.51 | 0.27 | 0.982 | Cl 63% |
| 37 | 2.87 to 2.97 | 1.61 | 0.31 | 0.982 | Cl 64% |
| 38 | 2.91 to 3.03 | 1.55 | 0.29 | 0.981 | Cl 65% |
| 39 | 2.96 to 3.07 | 1.52 | 0.28 | 0.981 | Cl 65% |
| 40 | 2.99 to 3.13 | 1.49 | 0.24 | 0.980 | Cl 66% |
| 41 | 3.06 to 3.17 | 1.55 | 0.27 | 0.979 | Cl 66% |
| 42 | 3.11 to 3.22 | 1.56 | 0.34 | 0.979 | Cl 66% |
| 43 | 3.15 to 3.28 | 1.66 | 0.34 | 0.978 | Cl 66% |
| 44 | 3.21 to 3.32 | 1.55 | 0.30 | 0.978 | Cl 66% |
| 45 | 3.25 to 3.36 | 1.59 | 0.33 | 0.977 | Cl 66% |
| 46 | 3.30 to 3.40 | 1.51 | 0.27 | 0.976 | Cl 67% |
| 47 | 3.33 to 3.45 | 1.53 | 0.28 | 0.976 | Cl 67% |
| 48 | 3.38 to 3.50 | 1.56 | 0.28 | 0.975 | Cl 67% |
| 49 | 3.42 to 3.55 | 1.50 | 0.24 | 0.974 | Cl 67% |
| 50 | 3.48 to 3.60 | 1.48 | 0.21 | 0.974 | Cl 67% |
| 51 | 3.52 to 3.64 | 1.50 | 0.22 | 0.973 | Cl 67% |
| 52 | 3.56 to 3.68 | 1.54 | 0.21 | 0.972 | Cl 67% |
| 53 | 3.61 to 3.72 | 1.55 | 0.23 | 0.972 | Cl 67% |
| 54 | 3.63 to 3.77 | 1.67 | 0.27 | 0.971 | Cl 67% |
| 55 | 3.70 to 3.83 | 1.67 | 0.27 | 0.970 | Cl 68% |
| 56 | 3.74 to 3.85 | 1.66 | 0.26 | 0.970 | Cl 68% |
| 57 | 3.80 to 3.91 | 1.66 | 0.27 | 0.969 | Cl 68% |
| 58 | 3.84 to 3.96 | 1.57 | 0.27 | 0.968 | Cl 68% |
| 59 | 3.90 to 3.98 | 1.62 | 0.28 | 0.968 | Cl 68% |
| 60 | 3.94 to 4.02 | 1.59 | 0.22 | 0.967 | Cl 67% |
| 61 | 3.99 to 4.08 | 1.57 | 0.19 | 0.966 | Cl 66% |
| 62 | 4.03 to 4.14 | 1.59 | 0.19 | 0.965 | Cl 66% |
| 63 | 4.07 to 4.19 | 1.64 | 0.20 | 0.964 | Cl 65% |
| 64 | 4.12 to 4.24 | 1.66 | 0.23 | 0.964 | Cl 64% |
| 65 | 4.16 to 4.27 | 1.69 | 0.23 | 0.963 | Cl 64% |
| 66 | 4.20 to 4.32 | 1.66 | 0.18 | 0.962 | Cl 64% |
| 67 | 4.25 to 4.36 | 1.69 | 0.21 | 0.961 | Cl 62% |
| 68 | 4.29 to 4.40 | 1.78 | 0.22 | 0.961 | Cl 60% |
| 69 | 4.33 to 4.44 | 1.79 | 0.16 | 0.960 | Cl 59% |
| 70 | 4.37 to 4.47 | 1.78 | 0.19 | 0.959 | Cl 59% |
| 71 | 4.42 to 4.51 | 1.79 | 0.22 | 0.959 | Cl 57% |
| 72 | 4.44 to 4.56 | 1.88 | 0.19 | 0.958 | Cl 57% |
| 73 | 4.48 to 4.59 | 1.90 | 0.21 | 0.957 | Cl 55% |
| 74 | 4.53 to 4.63 | 1.86 | 0.18 | 0.956 | Cl 56% |
| 75 | 4.56 to 4.66 | 1.84 | 0.18 | 0.956 | Cl 55% |
| 76 | 4.60 to 4.72 | 1.93 | 0.22 | 0.955 | Cl 54% |
| 77 | 4.64 to 4.76 | 1.96 | 0.20 | 0.954 | Cl 54% |
| 78 | 4.68 to 4.78 | 1.91 | 0.18 | 0.954 | Cl 54% |
| 79 | 4.72 to 4.81 | 1.90 | 0.15 | 0.953 | Cl 54% |
| 80 | 4.75 to 4.86 | 1.93 | 0.16 | 0.952 | Cl 53% |
| 81 | 4.79 to 4.89 | 1.90 | 0.16 | 0.952 | Cl 53% |
| 82 | 4.84 to 4.92 | 1.90 | 0.15 | 0.951 | Cl 51% |
| 83 | 4.87 to 4.95 | 1.86 | 0.14 | 0.950 | Cl 51% |
| 84 | 4.91 to 4.99 | 1.87 | 0.13 | 0.949 | Cl 52% |
| 85 | 4.93 to 5.03 | 1.85 | 0.15 | 0.949 | Cl 52% |
| 86 | 4.97 to 5.07 | 1.88 | 0.18 | 0.948 | Cl 51% |
| 87 | 5.02 to 5.10 | 1.91 | 0.15 | 0.947 | Cl 52% |
| 88 | 5.04 to 5.15 | 1.84 | 0.13 | 0.946 | Cl 51% |
| 89 | 5.11 to 5.20 | 1.80 | 0.15 | 0.945 | Cl 52% |
| 90 | 5.14 to 5.24 | 1.78 | 0.15 | 0.944 | Cl 52% |
| 91 | 5.19 to 5.28 | 1.82 | 0.15 | 0.944 | Cl 50% |
| 92 | 5.23 to 5.32 | 1.77 | 0.14 | 0.943 | Cl 51% |
| 93 | 5.27 to 5.35 | 1.81 | 0.13 | 0.942 | Cl 51% |
| 94 | 5.32 to 5.40 | 1.81 | 0.14 | 0.941 | Cl 50% |
| 95 | 5.35 to 5.44 | 1.84 | 0.15 | 0.940 | Cl 51% |
| 96 | 5.39 to 5.49 | 1.81 | 0.16 | 0.939 | Cl 50% |
| 97 | 5.42 to 5.54 | 1.83 | 0.13 | 0.938 | Cl 50% |
| 98 | 5.47 to 5.57 | 1.77 | 0.14 | 0.937 | Cl 48% |
| 99 | 5.51 to 5.60 | 1.73 | 0.14 | 0.937 | Cl 47% |
| 100 | 5.55 to 5.63 | 1.75 | 0.13 | 0.936 | Cl 46% |
| 101 | 5.58 to 5.67 | 1.79 | 0.10 | 0.935 | Cl 45% |
| 102 | 5.63 to 5.72 | 1.77 | 0.15 | 0.934 | Cl 43% |
| 103 | 5.67 to 5.79 | 1.77 | 0.14 | 0.933 | Cl 43% |
| 104 | 5.72 to 5.84 | 1.72 | 0.14 | 0.932 | Cl 43% |
| 105 | 5.78 to 5.88 | 1.79 | 0.16 | 0.931 | Cl 43% |
| 106 | 5.81 to 5.92 | 1.81 | 0.14 | 0.930 | Cl 44% |
| 107 | 5.86 to 5.96 | 1.75 | 0.13 | 0.929 | Cl 45% |
| 108 | 5.91 to 6.01 | 1.73 | 0.14 | 0.928 | Cl 45% |
| 109 | 5.96 to 6.03 | 1.71 | 0.14 | 0.927 | Cl 44% |
| 110 | 5.98 to 6.07 | 1.68 | 0.11 | 0.926 | Cl 44% |
| 111 | 6.03 to 6.12 | 1.68 | 0.12 | 0.925 | Cl 45% |
| 112 | 6.07 to 6.16 | 1.67 | 0.13 | 0.924 | Na 45% |
| 113 | 6.11 to 6.20 | 1.64 | 0.13 | 0.923 | Na 43% |
| 114 | 6.18 to 6.24 | 1.62 | 0.15 | 0.922 | Na 46% |
| 115 | 6.22 to 6.28 | 1.54 | 0.14 | 0.921 | Na 44% |
| 116 | 6.26 to 6.31 | 1.58 | 0.16 | 0.920 | Na 44% |
| 117 | 6.29 to 6.36 | 1.56 | 0.13 | 0.919 | Cl 44% |
| 118 | 6.33 to 6.41 | 1.59 | 0.15 | 0.918 | Cl 46% |
| 119 | 6.36 to 6.45 | 1.62 | 0.18 | 0.917 | Cl 45% |
| 120 | 6.39 to 6.50 | 1.80 | 0.22 | 0.916 | Na 44% |
| 121 | 6.45 to 6.54 | 1.76 | 0.21 | 0.915 | Cl 45% |
| 122 | 6.50 to 6.60 | 1.57 | 0.27 | 0.913 | Cl 46% |
| 123 | 6.55 to 6.70 | 1.53 | 0.15 | 0.912 | Cl 46% |
| 124 | 6.62 to 6.78 | 1.46 | 0.13 | 0.909 | Cl 45% |
| 125 | 6.69 to 6.89 | 1.26 | 0.18 | 0.907 | Na 38% |
| 126 | 6.83 to 7.00 | 1.25 | 0.19 | 0.904 | Na 38% |
| 127 | 6.91 to 7.09 | 1.13 | 0.18 | 0.901 | Cl 34% |
| 128 | 7.01 to 7.20 | 1.24 | 0.15 | 0.899 | Cl 37% |
| 129 | 7.15 to 7.33 | 1.15 | 0.14 | 0.896 | Cl 37% |
| 130 | 7.26 to 7.40 | 1.08 | 0.23 | 0.893 | Cl 33% |
| 131 | 7.34 to 7.49 | 0.96 | 0.22 | 0.891 | Cl 36% |
| 132 | 7.43 to 7.60 | 0.74 | 0.21 | 0.888 | Cl 37% |
| 133 | 7.54 to 7.67 | 0.47 | 0.27 | 0.885 | Cl 39% |
| 134 | 7.67 to 7.78 | 0.41 | 0.26 | 0.882 | Cl 54% |
| 135 | 7.73 to 7.89 | 0.46 | 0.26 | 0.880 | Cl 51% |
| 136 | 7.81 to 7.97 | 0.32 | 0.29 | 0.878 | Cl 51% |
| 137 | 7.90 to 8.06 | 0.41 | 0.21 | 0.874 | Cl 48% |
| 138 | 7.99 to 8.22 | 0.72 | 0.09 | 0.871 | Cl 50% |
| 139 | 8.13 to 8.53 | 0.66 | 0.12 | 0.865 | Li 45% |
| 140 | 8.45 to 8.80 | 0.57 | 0.15 | 0.855 | Li 48% |
| 141 | 8.68 to 9.09 | 0.58 | 0.17 | 0.848 | Li 62% |
| 142 | 8.91 to 9.17 | 0.55 | 0.21 | 0.842 | Li 67% |
| 143 | 9.11 to 9.38 | 0.49 | 0.16 | 0.836 | Li 65% |
| 144 | 9.40 to 9.64 | 0.43 | 0.04 | 0.828 | Cl 53% |

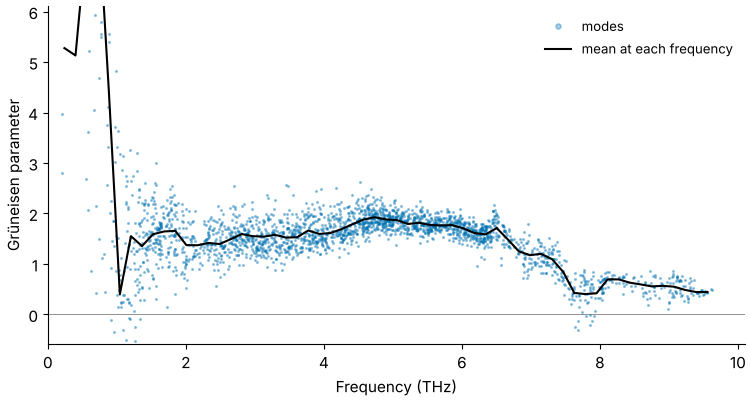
The volume Grüneisen parameters of 2,500 modes of S4220 picked at random from the mesh, of which 31 lie outside the plot. A positive one softens as the crystal swells. Modes with a negative one hold 1.3% of the heat capacity at 300 K.

#### Expansion to first order

Warming at a fixed cell builds up a thermal pressure, positive in compression, whose slope with temperature is Σ c·γᵢ/V over the modes, where c is a mode's heat capacity. Letting the cell yield turns that into α = S·Σ c·γ/V. At 300 K, Cv = 2.8503 k per atom and V = 20.468 Å³ per atom, so Cv/V = 1.9227 MPa/K.

| Direction | γ, weighted by heat capacity | Thermal pressure's slope (MPa/K) | α (10⁻⁶/K) |
| --- | --- | --- | --- |
| xx | 1.723 | 3.312 | 46.66 |
| yy | 1.414 | 2.718 | 27.78 |
| zz | 1.627 | 3.129 | 39.93 |
| yz | −0.181 | −0.348 | −5.69 |
| xz | −0.170 | −0.326 | −16.50 |
| xy | −0.150 | −0.288 | −34.99 |

The first three add up to a volume coefficient of 114.4×10⁻⁶/K, and the shears are engineering strains. The tensor's principal values are 15.5, 40.0, 58.9×10⁻⁶/K. Zero-point motion alone swells the static cell by 1.16% in volume. The heat capacity at constant pressure adds T·V·α·C·α, which is 0.1656 k per atom at 300 K.

| T (K) | γ = αBV/Cv | α along a (10⁻⁶/K) | along b | along c | α volume | Volume over the static one (%) | Cp (J/(K mol of atoms)) |
| --- | --- | --- | --- | --- | --- | --- | --- |
| 30 | 1.849 | 11.39 | 13.26 | 4.63 | 23.08 | 1.189 | 3.938 |
| 40 | 1.748 | 15.89 | 18.25 | 7.86 | 34.54 | 1.218 | 6.246 |
| 50 | 1.701 | 20.16 | 22.71 | 11.44 | 46.13 | 1.258 | 8.587 |
| 75 | 1.637 | 29.05 | 30.76 | 19.99 | 70.22 | 1.405 | 13.643 |
| 100 | 1.598 | 35.03 | 35.28 | 26.39 | 85.86 | 1.602 | 17.182 |
| 125 | 1.573 | 38.88 | 37.83 | 30.76 | 95.59 | 1.830 | 19.547 |
| 150 | 1.556 | 41.40 | 39.34 | 33.71 | 101.81 | 2.077 | 21.158 |
| 200 | 1.536 | 44.30 | 40.94 | 37.19 | 108.80 | 2.606 | 23.138 |
| 250 | 1.526 | 45.79 | 41.71 | 39.03 | 112.35 | 3.159 | 24.297 |
| 300 | 1.520 | 46.65 | 42.13 | 40.09 | 114.37 | 3.727 | 25.076 |
| 350 | 1.516 | 47.18 | 42.39 | 40.76 | 115.63 | 4.302 | 25.659 |
| 400 | 1.514 | 47.54 | 42.56 | 41.21 | 116.45 | 4.882 | 26.132 |
| 450 | 1.512 | 47.78 | 42.68 | 41.52 | 117.03 | 5.466 | 26.538 |
| 500 | 1.511 | 47.96 | 42.76 | 41.74 | 117.44 | 6.052 | 26.901 |

Under 30 K the mesh is too coarse for the few modes that count. By 600 K the strain from warming has passed 1.7% in the mean or 3% in one direction, and a theory of first order gives no value.

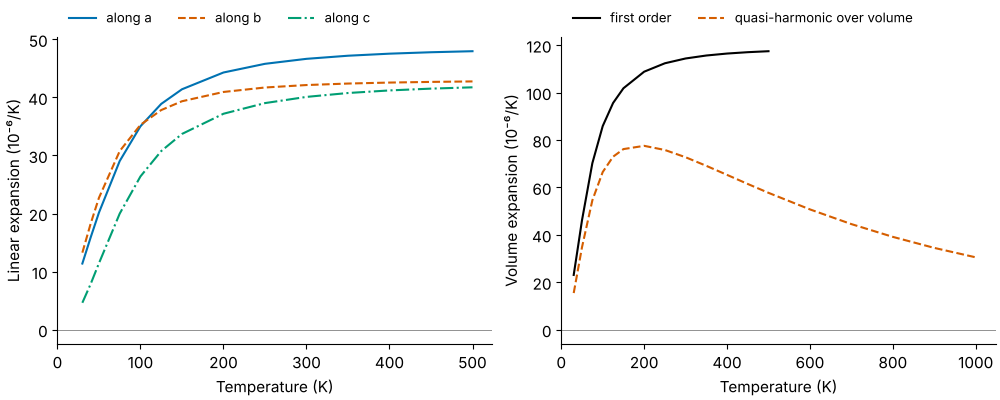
The coefficients of thermal expansion of S4220, along the conventional cell's axes to first order (left) and of its volume (right). The first-order curves end before the strain from warming passes 1.7% in the mean or 3% in one direction. The quasi-harmonic curve ends where its least free energy leaves the volumes in the fit, or at 1,000 K.

#### The quasi-harmonic approximation over volume

At each of these volumes the cell's shape and the atoms were relaxed in the static potential, and the phonons were calculated again. Energies are in meV per atom, the static one being measured from the static minimum.

| Change (%) | Volume (Å³/atom) | Static energy | Static pressure (GPa) | Lowest mode (THz) | Mean (THz) | Phonons' free energy at 0 K | 300 K | 600 K | 900 K | In the fit |
| --- | --- | --- | --- | --- | --- | --- | --- | --- | --- | --- |
| −3.5 | 19.752 | 1.77 | 1.083 | 0.16 | 4.765 | 29.56 | −28.82 | −168.49 | −348.02 | no |
| −2.0 | 20.059 | 0.16 | 0.609 | 0.14 | 4.663 | 28.93 | −30.55 | −171.83 | −352.98 | no |
| −1.0 | 20.263 | 0.17 | 0.270 | 0.10 | 4.575 | 28.38 | −32.42 | −175.45 | −358.37 | yes |
| 0.0 | 20.468 | 0.00 | 0.000 | 0.10 | 4.511 | 27.98 | −33.61 | −177.75 | −361.81 | yes |
| 1.0 | 20.673 | 0.15 | −0.234 | 0.05 | 4.460 | 27.67 | −34.52 | −179.52 | −364.44 | yes |
| 2.0 | 20.877 | 0.59 | −0.438 | 0.04 | 4.417 | 27.40 | −35.46 | −181.35 | −367.18 | yes |
| 3.5 | 21.184 | 1.70 | −0.717 | 0.03 | 4.363 | 27.07 | −36.64 | −183.64 | −370.59 | yes |
| 5.0 | 21.491 | 3.30 | −0.951 | 0.05 | 4.321 | 26.81 | −37.69 | −185.72 | −373.70 | yes |
| 7.0 | 21.901 | 6.05 | −1.188 | 0.08 | 4.293 | 26.63 | −38.58 | −187.50 | −376.37 | yes |
| 9.5 | 22.413 | 9.65 | −1.421 | 0.06 | 4.235 | 26.27 | −40.62 | −191.56 | −382.46 | no |

Modes that are imaginary or under 0.1 THz are left out of the sums, and take their entropy with them. So the fit uses the longest run of volumes round the static one in which a real lowest mode keeps a third of its frequency, the share that is left out changes by under 0.05%, the cell relaxed, and the results lie on smooth curves.

The static energy is fitted by a third-order Birch–Murnaghan curve, which gives the calculated pressures within 0.01 GPa, and the phonons' free energy by a parabola, which misses it at 300 K by at most 0.063 meV per atom. Their sum F is least at the equilibrium volume. There B = V·∂²F/∂V², α = (∂s/∂V)/B with s the entropy, and Cp = Cv + T·V·B·α².

| T (K) | Volume (Å³/atom) | B (GPa) | α volume (10⁻⁶/K) | The same to first order | Cp (J/(K mol of atoms)) |
| --- | --- | --- | --- | --- | --- |
| 0 | 20.6768 | 25.8 | 0.0 | 0.0 | 0.000 |
| 50 | 20.6903 | 25.7 | 34.8 | 46.1 | 8.729 |
| 75 | 20.7141 | 25.6 | 54.6 | 70.2 | 13.768 |
| 100 | 20.7456 | 25.5 | 66.5 | 85.9 | 17.233 |
| 125 | 20.7820 | 25.5 | 72.9 | 95.6 | 19.506 |
| 150 | 20.8209 | 25.5 | 76.2 | 101.8 | 21.018 |
| 200 | 20.9016 | 25.7 | 77.5 | 108.8 | 22.792 |
| 250 | 20.9818 | 25.9 | 75.8 | 112.4 | 23.735 |
| 300 | 21.0600 | 26.3 | 72.7 | 114.4 | 24.287 |
| 350 | 21.1349 | 26.8 | 69.1 | 115.6 | 24.634 |
| 400 | 21.2057 | 27.3 | 65.3 | 116.5 | 24.861 |
| 450 | 21.2733 | 27.9 | 61.4 | 117.0 | 25.014 |
| 500 | 21.3367 | 28.5 | 57.7 | 117.4 | 25.118 |
| 600 | 21.4526 | 30.0 | 50.7 | none | 25.238 |
| 700 | 21.5549 | 31.6 | 44.5 | none | 25.290 |
| 800 | 21.6450 | 33.4 | 39.1 | none | 25.305 |
| 900 | 21.7248 | 35.3 | 34.5 | none | 25.302 |
| 1000 | 21.7952 | 37.3 | 30.5 | none | 25.289 |

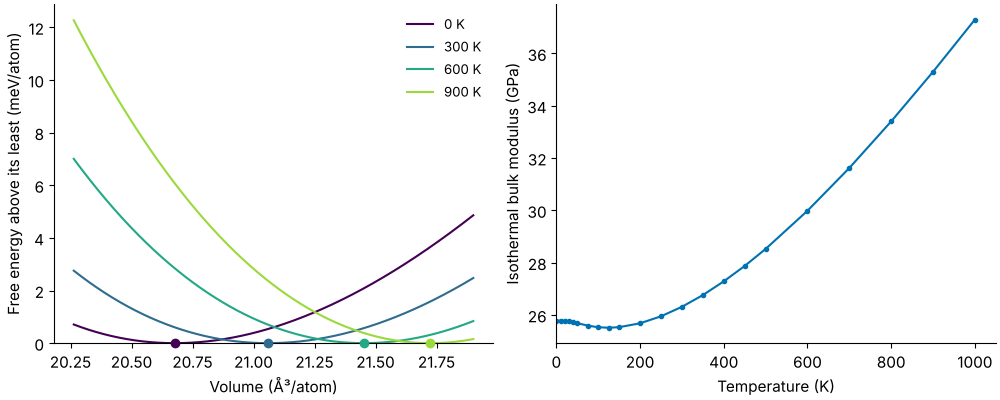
The fitted quasi-harmonic free energy of S4220 against volume, each curve measured from its own lowest value, with a dot on each minimum that lies inside the range (left). The bulk modulus is the curvature at the minimum (right).

#### Error bars

The first-order calculation was repeated with a supercell of 192 atoms, a mesh of 6×6×4 and strains of ±1.0%. Its lowest mode is 0.26 THz. At 300 K the two runs give the following.

| Run | α along a (10⁻⁶/K) | along b | along c | α volume | γ = αBV/Cv | Static B (GPa) | Cp (J/(K mol of atoms)) | Entropy (J/(K mol of atoms)) |
| --- | --- | --- | --- | --- | --- | --- | --- | --- |
| Main | 46.65 | 42.13 | 40.09 | 114.37 | 1.52 | 25.55 | 25.08 | 37.04 |
| Repeated | 49.44 | 38.05 | 34.88 | 102.90 | 1.36 | 25.37 | 24.90 | 37.07 |

The fit over volume was repeated without an outer volume.

| Fit | B (GPa) | α volume (10⁻⁶/K) |
| --- | --- | --- |
| All volumes | 26.31 | 72.71 |
| Without the smallest | 25.96 | 73.40 |
| Without the largest | 25.58 | 75.75 |

The potential was tested against r²SCAN+rVV10 in a cell of 48 atoms of S4220, at rest and with every atom moved at random by about 0.06 Å along each axis, one way and then the opposite way. The part of the forces that changes sign is harmonic, and the part that keeps its sign is anharmonic.

| Part | DFT's rms force (eV/Å) | The potential's over DFT's, by least squares | Rms miss |
| --- | --- | --- | --- |
| Harmonic | 0.1869 | 0.99 | 7% |
| Anharmonic | 0.0306 | 0.97 | 13% |

Scaling each set of constants to match DFT gives a further row. The expansion goes as the cubic constants over the square of the harmonic ones, γ as their plain ratio, B as the harmonic ones, and the entropy as −1.5R times their logarithm.

| Value | Source | Arithmetic | Change |
| --- | --- | --- | --- |
| Volume expansion, first order (10⁻⁶/K) | supercell, mesh and strain | 102.90 − 114.37 | −11.47 |
| Volume expansion, first order (10⁻⁶/K) | the two theories | 72.71 − 114.37 | −41.66 |
| Volume expansion, first order (10⁻⁶/K) | the potential against DFT | 114.37 × (0.99²/0.97 − 1) | 1.19 |
| Volume expansion, quasi-harmonic over volume (10⁻⁶/K) | the two theories | 114.37 − 72.71 | 41.66 |
| Volume expansion, quasi-harmonic over volume (10⁻⁶/K) | the fit's range | 75.75 − 72.71 | 3.04 |
| Volume expansion, quasi-harmonic over volume (10⁻⁶/K) | the potential against DFT | 72.71 × (0.99²/0.97 − 1) | 0.76 |
| Grüneisen parameter, αBV/Cv | supercell, mesh and strain | 1.36 − 1.52 | −0.16 |
| Grüneisen parameter, αBV/Cv | the two theories | −41.66 × 0.0133, which is BV/Cv in 10⁶ K | −0.55 |
| Grüneisen parameter, αBV/Cv | the potential against DFT | 1.52 × (0.99/0.97 − 1) | 0.03 |
| Cp (J/(K mol of atoms)) | supercell, mesh and strain | 24.90 − 25.08 | −0.18 |
| Cp (J/(K mol of atoms)) | the expansion's bar | 2 × 43.23/114.37 × 1.38, which is Cp − Cv | 1.04 |
| Vibrational entropy (J/(K mol of atoms)) | supercell, mesh and strain | 37.07 − 37.04 | 0.03 |
| Vibrational entropy (J/(K mol of atoms)) | the potential against DFT | 1.5R × ln 0.99 | −0.13 |
| Static bulk modulus (GPa) | supercell, mesh and strain | 25.37 − 25.55 | −0.18 |
| Static bulk modulus (GPa) | the potential against DFT | 25.55 × (1/0.99 − 1) | 0.26 |
| Bulk modulus, quasi-harmonic over volume (GPa) | the fit's range | 25.58 − 26.31 | −0.73 |
| Bulk modulus, quasi-harmonic over volume (GPa) | the potential against DFT | 26.31 × (1/0.99 − 1) | 0.27 |

A value's bar is the root of the sum of the squares of its changes, and at least one in the last place that is printed.

### The polymorph's values

| At 300 K | Value | Error bar | The bar covers |
| --- | --- | --- | --- |
| Volume expansion, first order (10⁻⁶/K) | 114.4 | ±43.2 | supercell, mesh and strain; the two theories; the potential against DFT |
| Volume expansion, quasi-harmonic over volume (10⁻⁶/K) | 72.7 | ±41.8 | the two theories; the fit's range; the potential against DFT |
| Grüneisen parameter, αBV/Cv | 1.52 | ±0.57 | supercell, mesh and strain; the two theories; the potential against DFT |
| Cp (J/(K mol of atoms)) | 25.08 | ±1.06 | supercell, mesh and strain; the expansion's bar |
| Vibrational entropy (J/(K mol of atoms)) | 37.04 | ±0.13 | supercell, mesh and strain; the potential against DFT |
| Static bulk modulus (GPa) | 25.6 | ±0.3 | supercell, mesh and strain; the potential against DFT |
| Bulk modulus, quasi-harmonic over volume (GPa) | 26.3 | ±0.8 | the fit's range; the potential against DFT |
| Cp (J/(g K)) | 0.728 | ±0.031 | supercell, mesh and strain; the expansion's bar |
| Debye temperature of the hot limit, from the mean square frequency (K) | 307 | not calculated | nothing |

The linear expansion of S4220 at 300 K, to first order and in 10⁻⁶/K, is:

| Run | Along a | Along b | Along c | Least principal value | Middle | Greatest |
| --- | --- | --- | --- | --- | --- | --- |
| Main | 46.6 | 42.1 | 40.1 | 15.5 | 40.0 | 58.9 |
| Repeated with other settings | 49.4 | 38.0 | 34.9 | 4.8 | 35.6 | 62.5 |

As a test, six supercells were drawn from the harmonic phonons' own distribution of displacements, with zero-point motion. This is the rms force that the harmonic constants miss in them, as a share of the whole, at the first of 100, 300 and 600 K where it passes 40%. A large share need not shift an element's mean frequency much.

| T (K) | All atoms of S4220 | Li | Na | Cl | Cu | Ag |
| --- | --- | --- | --- | --- | --- | --- |
| 100 | 42% | 72% | 26% | 41% | 36% | 31% |

No bar covers anharmonicity beyond the quasi-harmonic level or the functional's error. The test against DFT enters only as overall ratios of the forces in a fixed cell, and strains nothing, so the potential's error can be far over these bars, most of all in the bulk modulus. In S4220 42% of the rms force at 100 K isn't harmonic, so its values at that temperature and above are rough. No separate long-range electric term is added to the phonons, so the splitting of longitudinal from transverse optical modes is missing at Γ and rough near it. Values above room temperature assume that the phase survives.

The quasi-harmonic bulk modulus rises on warming here, which is suspect. The scan over volume keeps the shape of least static energy at each volume, and not that of least free energy. In another structure, where that was tested by freeing all six strains, it had left the expansion above 300 K too low. So the quasi-harmonic values are rough, most of all when hot.

## Thermal conductivity of the lattice of polymorph S4220

The phonons here are calculated in the learned interatomic potential that was used for the structure search.

Phonons carry heat in two ways. Each mode travels as a particle until it is scattered, which gives κ = Σ c·v·v·τ/V from its heat capacity c, group velocity v and lifetime τ. Where branches lie closer together than their widths, heat also passes between them like a wave. That second part, the coherence, comes from the terms of the Green–Kubo formula that join two different branches at one wave vector, each weighted by a Lorentzian of their difference in frequency with the sum of their widths. It is negligible in simple crystals, but its share grows with temperature, and it can dominate in large or soft cells. Both need the modes' widths, and so the cubic part of the energy.

### Polymorph S4220

The structure (48 atoms in the primitive cell) is at rest in the potential, and its harmonic constants come from a supercell of 288 atoms.

#### How anharmonic it is

Six supercells were drawn at each temperature from the harmonic phonons' own distribution of displacements, with zero-point motion and without modes under 0.3 THz. The measure is the rms of the force that the harmonic constants miss, over the rms of the whole force. Perturbation theory is taken here to be rough where that passes 0.4.

| T (K) | All atoms | Li | Na | Cl | Cu | Ag |
| --- | --- | --- | --- | --- | --- | --- |
| 100 | 0.423 | 0.717 | 0.260 | 0.411 | 0.359 | 0.311 |
| 300 | 0.955 | 0.986 | 0.402 | 0.953 | 0.697 | 0.558 |
| 600 | 0.913 | 0.985 | 0.495 | 0.906 | 0.839 | 0.722 |

#### Third-order force constants

Each atom of the primitive cell was moved by ±0.03 Å along each axis, together with each atom within 5.88 Å of it, in a supercell of 144 atoms. That took 61,416 supercells. From the force F on a third atom, Φ = −[F(+,+) − F(+,−) − F(−,+) + F(−,−)]/(4h²), where h is the step. The constants were kept for the 30,096 ordered sets of three atoms, the first in the primitive cell, that all lie within that range of one another. They should not depend on the order of the three, and averaging over the orders changed them by 4.02%. They should also sum to zero over any one atom, since moving the whole crystal costs nothing. The cut-off breaks that rule slightly, and restoring it changed them by 1.67%.

#### Widths

A mode decays into two others, or merges with one, at a rate given by the golden rule, and its width is that rate over 2π. The sum runs over a mesh of 100 wave vectors, of which 51 are distinct, with tetrahedra for the conservation of energy. Natural isotopes add a width that doesn't depend on temperature. Widths here are full widths in THz, and a lifetime is τ = 1/(2π × width). These are the optical modes at Γ. The rule fails for a mode that is wider than its frequency, and overstates the isotopes' width in a flat branch. No separate long-range electric term is added to the phonons, so the splitting of longitudinal from transverse optical modes is missing at Γ and rough near it.

| Mode | THz | Width at 100 K | 300 K | 600 K | From isotopes | Lifetime at 300 K (ps) |
| --- | --- | --- | --- | --- | --- | --- |
| 4 | 0.89 | 0.3645 | overdamped | overdamped | 0.0002 | overdamped |
| 5 | 1.01 | 0.1138 | 0.3778 | 0.7644 | 0.0002 | 0.421 |
| 6 | 1.08 | 0.3513 | overdamped | overdamped | 0.0009 | overdamped |
| 7 | 1.20 | 0.3086 | 0.9929 | overdamped | 0.0004 | 0.160 |
| 8 | 1.24 | 0.2909 | 0.9434 | overdamped | 0.0004 | 0.169 |
| 9 | 1.33 | 0.2957 | 0.9556 | overdamped | 0.0004 | 0.166 |
| 10 | 1.41 | 0.1490 | 0.4940 | 0.9991 | 0.0003 | 0.322 |
| 11 | 1.47 | 0.1302 | 0.4245 | 0.8568 | 0.0006 | 0.374 |
| 12 | 1.50 | 0.0806 | 0.2748 | 0.5577 | 0.0004 | 0.578 |
| 13 | 1.52 | 0.1178 | 0.3940 | 0.7974 | 0.0006 | 0.403 |
| 14 | 1.59 | 0.1247 | 0.4126 | 0.8342 | 0.0002 | 0.385 |
| 15 | 1.65 | 0.1294 | 0.4341 | 0.8794 | 0.0014 | 0.365 |
| 16 | 1.68 | 0.2065 | 0.6742 | 1.3609 | 0.0004 | 0.236 |
| 17 | 1.76 | 0.0932 | 0.3198 | 0.6494 | 0.0008 | 0.496 |
| 18 | 1.85 | 0.1337 | 0.4271 | 0.8603 | 0.0009 | 0.372 |
| 19 | 1.88 | 0.2815 | 0.8825 | 1.7740 | 0.0004 | 0.180 |
| 20 | 1.95 | 0.2174 | 0.6818 | 1.3709 | 0.0009 | 0.233 |
| 21 | 2.01 | 0.3346 | 1.0317 | overdamped | 0.0009 | 0.154 |
| 22 | 2.10 | 0.2677 | 0.8514 | 1.7148 | 0.0009 | 0.187 |
| 23 | 2.27 | 0.2017 | 0.6530 | 1.3181 | 0.0006 | 0.243 |
| 24 | 2.31 | 0.5120 | 1.5654 | overdamped | 0.0007 | 0.102 |
| 25 | 2.33 | 0.1392 | 0.4516 | 0.9116 | 0.0010 | 0.352 |
| 26 | 2.42 | 0.4227 | 1.2983 | overdamped | 0.0010 | 0.122 |
| 27 | 2.51 | 0.2466 | 0.7591 | 1.5237 | 0.0009 | 0.209 |
| 28 | 2.52 | 0.1385 | 0.4598 | 0.9313 | 0.0008 | 0.346 |
| 29 | 2.53 | 0.4180 | 1.3411 | overdamped | 0.0009 | 0.119 |
| 30 | 2.63 | 0.2135 | 0.6547 | 1.3135 | 0.0013 | 0.243 |
| 31 | 2.66 | 0.1193 | 0.4089 | 0.8305 | 0.0019 | 0.387 |
| 32 | 2.67 | 0.1798 | 0.5869 | 1.1858 | 0.0017 | 0.270 |
| 33 | 2.69 | 0.2176 | 0.6986 | 1.4091 | 0.0014 | 0.227 |
| 34 | 2.79 | 0.2206 | 0.7036 | 1.4177 | 0.0021 | 0.226 |
| 35 | 2.85 | 0.2048 | 0.6350 | 1.2756 | 0.0017 | 0.250 |
| 36 | 2.90 | 0.2051 | 0.6629 | 1.3373 | 0.0016 | 0.240 |
| 37 | 2.95 | 0.3639 | 1.1724 | 2.3641 | 0.0010 | 0.136 |
| 38 | 3.00 | 0.2624 | 0.8205 | 1.6499 | 0.0013 | 0.194 |
| 39 | 3.02 | 0.2138 | 0.6784 | 1.3663 | 0.0014 | 0.234 |
| 40 | 3.09 | 0.2343 | 0.7345 | 1.4773 | 0.0017 | 0.216 |
| 41 | 3.17 | 0.2107 | 0.6724 | 1.3551 | 0.0018 | 0.236 |
| 42 | 3.18 | 0.3854 | 1.2078 | 2.4286 | 0.0026 | 0.131 |
| 43 | 3.23 | 0.5446 | 1.7048 | overdamped | 0.0025 | 0.0932 |
| 44 | 3.33 | 0.2273 | 0.7244 | 1.4600 | 0.0021 | 0.219 |
| 45 | 3.34 | 0.1386 | 0.4471 | 0.9020 | 0.0020 | 0.354 |
| 46 | 3.37 | 0.2547 | 0.8084 | 1.6278 | 0.0028 | 0.196 |
| 47 | 3.41 | 0.1985 | 0.6259 | 1.2599 | 0.0022 | 0.253 |
| 48 | 3.45 | 0.3278 | 1.0258 | 2.0626 | 0.0036 | 0.155 |
| 49 | 3.47 | 0.1779 | 0.5614 | 1.1300 | 0.0024 | 0.282 |
| 50 | 3.51 | 0.1940 | 0.6261 | 1.2629 | 0.0028 | 0.253 |
| 51 | 3.56 | 0.1160 | 0.3848 | 0.7789 | 0.0021 | 0.411 |
| 52 | 3.65 | 0.1703 | 0.5581 | 1.1286 | 0.0023 | 0.284 |
| 53 | 3.67 | 0.1643 | 0.5221 | 1.0517 | 0.0028 | 0.303 |
| 54 | 3.74 | 0.5370 | 1.6585 | 3.3293 | 0.0023 | 0.0958 |
| 55 | 3.80 | 0.2601 | 0.8320 | 1.6774 | 0.0021 | 0.191 |
| 56 | 3.83 | 0.1655 | 0.5358 | 1.0819 | 0.0030 | 0.295 |
| 57 | 3.90 | 0.1738 | 0.5518 | 1.1115 | 0.0022 | 0.287 |
| 58 | 3.97 | 0.1940 | 0.6283 | 1.2687 | 0.0023 | 0.252 |
| 59 | 4.00 | 0.2794 | 0.8793 | 1.7691 | 0.0006 | 0.181 |
| 60 | 4.03 | 0.2107 | 0.6589 | 1.3250 | 0.0050 | 0.240 |
| 61 | 4.05 | 0.1822 | 0.5599 | 1.1238 | 0.0011 | 0.284 |
| 62 | 4.07 | 0.3215 | 0.9790 | 1.9625 | 0.0037 | 0.162 |
| 63 | 4.21 | 0.4044 | 1.2288 | 2.4635 | 0.0036 | 0.129 |
| 64 | 4.25 | 0.1816 | 0.5860 | 1.1826 | 0.0037 | 0.270 |
| 65 | 4.27 | 0.2037 | 0.6328 | 1.2719 | 0.0035 | 0.250 |
| 66 | 4.28 | 0.2096 | 0.6538 | 1.3151 | 0.0044 | 0.242 |
| 67 | 4.31 | 0.2812 | 0.8570 | 1.7189 | 0.0035 | 0.185 |
| 68 | 4.34 | 0.1880 | 0.5906 | 1.1886 | 0.0029 | 0.268 |
| 69 | 4.37 | 0.1894 | 0.5907 | 1.1879 | 0.0034 | 0.268 |
| 70 | 4.42 | 0.1354 | 0.4325 | 0.8722 | 0.0040 | 0.365 |
| 71 | 4.43 | 0.4417 | 1.3361 | 2.6767 | 0.0031 | 0.119 |
| 72 | 4.47 | 0.3380 | 1.0196 | 2.0423 | 0.0026 | 0.156 |
| 73 | 4.52 | 0.1507 | 0.4780 | 0.9632 | 0.0036 | 0.330 |
| 74 | 4.59 | 0.2279 | 0.7139 | 1.4363 | 0.0051 | 0.221 |
| 75 | 4.60 | 0.2447 | 0.7507 | 1.5068 | 0.0040 | 0.211 |
| 76 | 4.62 | 0.2145 | 0.6694 | 1.3462 | 0.0030 | 0.237 |
| 77 | 4.67 | 0.2640 | 0.8035 | 1.6115 | 0.0039 | 0.197 |
| 78 | 4.69 | 0.3808 | 1.1468 | 2.2972 | 0.0054 | 0.138 |
| 79 | 4.75 | 0.3815 | 1.1454 | 2.2938 | 0.0040 | 0.138 |
| 80 | 4.76 | 0.1753 | 0.5487 | 1.1039 | 0.0058 | 0.287 |
| 81 | 4.78 | 0.3541 | 1.0603 | 2.1222 | 0.0034 | 0.150 |
| 82 | 4.83 | 0.2010 | 0.6280 | 1.2633 | 0.0038 | 0.252 |
| 83 | 4.88 | 0.1817 | 0.5549 | 1.1133 | 0.0032 | 0.285 |
| 84 | 4.91 | 0.2274 | 0.6810 | 1.3633 | 0.0051 | 0.232 |
| 85 | 4.94 | 0.1943 | 0.5905 | 1.1844 | 0.0043 | 0.268 |
| 86 | 4.99 | 0.2325 | 0.7076 | 1.4188 | 0.0038 | 0.224 |
| 87 | 5.03 | 0.2246 | 0.6877 | 1.3803 | 0.0031 | 0.230 |
| 88 | 5.05 | 0.2561 | 0.7978 | 1.6049 | 0.0048 | 0.198 |
| 89 | 5.11 | 0.2343 | 0.7145 | 1.4332 | 0.0038 | 0.222 |
| 90 | 5.14 | 0.3285 | 0.9773 | 1.9550 | 0.0047 | 0.162 |
| 91 | 5.20 | 0.1849 | 0.5618 | 1.1266 | 0.0051 | 0.281 |
| 92 | 5.23 | 0.2637 | 0.7936 | 1.5900 | 0.0054 | 0.199 |
| 93 | 5.26 | 0.2460 | 0.7418 | 1.4864 | 0.0017 | 0.214 |
| 94 | 5.35 | 0.3270 | 0.9878 | 1.9797 | 0.0074 | 0.160 |
| 95 | 5.37 | 0.5024 | 1.4762 | 2.9489 | 0.0072 | 0.107 |
| 96 | 5.38 | 0.2208 | 0.6625 | 1.3267 | 0.0028 | 0.239 |
| 97 | 5.42 | 0.2553 | 0.7507 | 1.4999 | 0.0044 | 0.211 |
| 98 | 5.50 | 0.2605 | 0.7791 | 1.5598 | 0.0096 | 0.202 |
| 99 | 5.55 | 0.2499 | 0.7404 | 1.4805 | 0.0083 | 0.213 |
| 100 | 5.57 | 0.2339 | 0.7010 | 1.4037 | 0.0085 | 0.224 |
| 101 | 5.64 | 0.2683 | 0.7979 | 1.5966 | 0.0123 | 0.196 |
| 102 | 5.64 | 0.3216 | 0.9493 | 1.8976 | 0.0036 | 0.167 |
| 103 | 5.69 | 0.4123 | 1.2070 | 2.4103 | 0.0073 | 0.131 |
| 104 | 5.74 | 0.3885 | 1.1463 | 2.2919 | 0.0076 | 0.138 |
| 105 | 5.82 | 0.3177 | 0.9403 | 1.8804 | 0.0161 | 0.166 |
| 106 | 5.83 | 0.1843 | 0.5368 | 1.0715 | 0.0057 | 0.293 |
| 107 | 5.89 | 0.2524 | 0.7308 | 1.4576 | 0.0061 | 0.216 |
| 108 | 5.92 | 0.2869 | 0.8342 | 1.6653 | 0.0064 | 0.189 |
| 109 | 5.96 | 0.2580 | 0.7610 | 1.5208 | 0.0103 | 0.206 |
| 110 | 6.01 | 0.2479 | 0.7165 | 1.4291 | 0.0094 | 0.219 |
| 111 | 6.07 | 0.2387 | 0.6945 | 1.3862 | 0.0101 | 0.226 |
| 112 | 6.10 | 0.1999 | 0.5888 | 1.1771 | 0.0043 | 0.268 |
| 113 | 6.12 | 0.4488 | 1.2778 | 2.5438 | 0.0086 | 0.124 |
| 114 | 6.21 | 0.3189 | 0.9330 | 1.8632 | 0.0107 | 0.169 |
| 115 | 6.24 | 0.2476 | 0.6992 | 1.3906 | 0.0107 | 0.224 |
| 116 | 6.29 | 0.1943 | 0.5544 | 1.1042 | 0.0164 | 0.279 |
| 117 | 6.30 | 0.4006 | 1.1569 | 2.3069 | 0.0068 | 0.137 |
| 118 | 6.33 | 0.1855 | 0.5294 | 1.0543 | 0.0074 | 0.297 |
| 119 | 6.36 | 0.2577 | 0.7280 | 1.4482 | 0.0087 | 0.216 |
| 120 | 6.40 | 0.2938 | 0.8426 | 1.6790 | 0.0116 | 0.186 |
| 121 | 6.44 | 0.2134 | 0.6045 | 1.2030 | 0.0051 | 0.261 |
| 122 | 6.51 | 0.1652 | 0.4626 | 0.9192 | 0.0105 | 0.336 |
| 123 | 6.58 | 0.2261 | 0.6448 | 1.2840 | 0.0051 | 0.245 |
| 124 | 6.62 | 0.3966 | 1.1400 | 2.2719 | 0.0120 | 0.138 |
| 125 | 6.76 | 0.2476 | 0.6918 | 1.3743 | 0.0027 | 0.229 |
| 126 | 6.87 | 0.2768 | 0.7632 | 1.5140 | 0.0155 | 0.204 |
| 127 | 6.92 | 0.6158 | 1.7292 | 3.4362 | 0.0212 | 0.0909 |
| 128 | 7.06 | 0.4449 | 1.2160 | 2.4095 | 0.0104 | 0.130 |
| 129 | 7.22 | 0.5199 | 1.4401 | 2.8577 | 0.0134 | 0.109 |
| 130 | 7.27 | 0.2991 | 0.8025 | 1.5865 | 0.0102 | 0.196 |
| 131 | 7.41 | 0.3721 | 1.0158 | 2.0127 | 0.0262 | 0.153 |
| 132 | 7.46 | 0.3697 | 1.0002 | 1.9792 | 0.0220 | 0.156 |
| 133 | 7.65 | 0.4349 | 1.1928 | 2.3643 | 0.0122 | 0.132 |
| 134 | 7.67 | 0.6579 | 1.8327 | 3.6392 | 0.0024 | 0.0867 |
| 135 | 7.76 | 0.4207 | 1.1299 | 2.2340 | 0.0194 | 0.138 |
| 136 | 7.84 | 0.3789 | 1.0160 | 2.0087 | 0.0537 | 0.149 |
| 137 | 7.91 | 0.6041 | 1.5758 | 3.1050 | 0.0256 | 0.0994 |
| 138 | 7.98 | 0.4825 | 1.3286 | 2.6353 | 0.0329 | 0.117 |
| 139 | 8.14 | 0.5772 | 1.5083 | 2.9715 | 0.0111 | 0.105 |
| 140 | 8.60 | 0.6327 | 1.6160 | 3.1740 | 0.0170 | 0.0975 |
| 141 | 8.79 | 0.5917 | 1.4588 | 2.8527 | 0.0189 | 0.108 |
| 142 | 9.01 | 0.4738 | 1.1533 | 2.2512 | 0.1118 | 0.126 |
| 143 | 9.13 | 0.6732 | 1.6245 | 3.1673 | 0.0382 | 0.0957 |
| 144 | 9.41 | 0.3806 | 0.9401 | 1.8375 | 0.0295 | 0.164 |

Over the whole mesh at 300 K, with the branches numbered by frequency and the means weighted by heat capacity:

| Branch | Mean THz | Heat capacity (kJ/(m³ K)) | Mean speed (km/s) | Mean width (THz) | Particle conductivity (mW/(m K)) |
| --- | --- | --- | --- | --- | --- |
| 1 | 0.71 | 13.9 | 1.048 | 0.6376 | 4.1 |
| 2 | 0.82 | 13.9 | 0.928 | 0.3968 | 7.8 |
| 3 | 0.94 | 13.9 | 0.709 | 0.6414 | 1.1 |
| 4 | 1.03 | 14.0 | 0.335 | 0.6661 | 0.3 |
| 5 | 1.09 | 14.0 | 0.279 | 0.6301 | 0.1 |
| 6 | 1.15 | 14.0 | 0.265 | 0.6698 | 0.1 |
| 7 | 1.22 | 14.0 | 0.299 | 0.6404 | 0.2 |
| 8 | 1.28 | 14.0 | 0.347 | 0.5773 | 0.2 |
| 9 | 1.35 | 14.0 | 0.277 | 0.4762 | 0.2 |
| 10 | 1.40 | 14.0 | 0.260 | 0.4655 | 0.1 |
| 11 | 1.46 | 14.0 | 0.224 | 0.4288 | 0.1 |
| 12 | 1.51 | 14.0 | 0.240 | 0.4219 | 0.1 |
| 13 | 1.56 | 14.0 | 0.234 | 0.4813 | 0.1 |
| 14 | 1.61 | 14.0 | 0.219 | 0.5317 | 0.1 |
| 15 | 1.66 | 14.0 | 0.215 | 0.5284 | 0.1 |
| 16 | 1.72 | 14.0 | 0.246 | 0.5412 | 0.1 |
| 17 | 1.78 | 14.0 | 0.282 | 0.5979 | 0.1 |
| 18 | 1.84 | 14.0 | 0.249 | 0.7703 | 0.1 |
| 19 | 1.90 | 13.9 | 0.267 | 0.7025 | 0.1 |
| 20 | 1.96 | 13.9 | 0.275 | 0.8642 | 0.1 |
| 21 | 2.02 | 13.9 | 0.278 | 0.8669 | 0.1 |
| 22 | 2.10 | 13.9 | 0.328 | 0.7601 | 0.1 |
| 23 | 2.18 | 13.9 | 0.338 | 0.7735 | 0.2 |
| 24 | 2.26 | 13.9 | 0.388 | 0.9073 | 0.2 |
| 25 | 2.32 | 13.9 | 0.335 | 1.0499 | 0.1 |
| 26 | 2.39 | 13.9 | 0.322 | 1.0640 | 0.1 |
| 27 | 2.44 | 13.9 | 0.356 | 0.9269 | 0.1 |
| 28 | 2.49 | 13.9 | 0.323 | 0.9142 | 0.1 |
| 29 | 2.55 | 13.9 | 0.358 | 0.8360 | 0.2 |
| 30 | 2.61 | 13.9 | 0.357 | 0.9145 | 0.1 |
| 31 | 2.66 | 13.8 | 0.320 | 0.7680 | 0.1 |
| 32 | 2.70 | 13.8 | 0.297 | 0.7261 | 0.1 |
| 33 | 2.75 | 13.8 | 0.311 | 0.6845 | 0.1 |
| 34 | 2.79 | 13.8 | 0.318 | 0.6883 | 0.1 |
| 35 | 2.84 | 13.8 | 0.278 | 0.7101 | 0.1 |
| 36 | 2.88 | 13.8 | 0.301 | 0.7268 | 0.1 |
| 37 | 2.93 | 13.8 | 0.323 | 0.7374 | 0.1 |
| 38 | 2.98 | 13.8 | 0.349 | 0.7531 | 0.2 |
| 39 | 3.03 | 13.8 | 0.334 | 0.7356 | 0.1 |
| 40 | 3.08 | 13.8 | 0.328 | 0.7561 | 0.1 |
| 41 | 3.13 | 13.8 | 0.333 | 0.7757 | 0.1 |
| 42 | 3.17 | 13.8 | 0.309 | 0.7604 | 0.1 |
| 43 | 3.22 | 13.7 | 0.342 | 0.8306 | 0.1 |
| 44 | 3.27 | 13.7 | 0.319 | 0.8372 | 0.1 |
| 45 | 3.31 | 13.7 | 0.349 | 0.7264 | 0.2 |
| 46 | 3.35 | 13.7 | 0.313 | 0.7718 | 0.1 |
| 47 | 3.40 | 13.7 | 0.379 | 0.7329 | 0.2 |
| 48 | 3.45 | 13.7 | 0.339 | 0.7829 | 0.1 |
| 49 | 3.49 | 13.7 | 0.350 | 0.6751 | 0.2 |
| 50 | 3.53 | 13.7 | 0.352 | 0.6799 | 0.2 |
| 51 | 3.58 | 13.7 | 0.363 | 0.6306 | 0.2 |
| 52 | 3.63 | 13.7 | 0.348 | 0.7286 | 0.1 |
| 53 | 3.67 | 13.7 | 0.351 | 0.7207 | 0.2 |
| 54 | 3.71 | 13.6 | 0.363 | 0.8662 | 0.1 |
| 55 | 3.76 | 13.6 | 0.332 | 0.9152 | 0.1 |
| 56 | 3.81 | 13.6 | 0.283 | 0.8448 | 0.1 |
| 57 | 3.85 | 13.6 | 0.285 | 0.8869 | 0.1 |
| 58 | 3.89 | 13.6 | 0.277 | 0.8271 | 0.1 |
| 59 | 3.94 | 13.6 | 0.301 | 0.9079 | 0.1 |
| 60 | 3.98 | 13.6 | 0.326 | 0.8261 | 0.1 |
| 61 | 4.03 | 13.6 | 0.284 | 0.7389 | 0.1 |
| 62 | 4.08 | 13.6 | 0.333 | 0.8499 | 0.1 |
| 63 | 4.13 | 13.6 | 0.309 | 0.8641 | 0.1 |
| 64 | 4.18 | 13.5 | 0.288 | 0.8160 | 0.1 |
| 65 | 4.22 | 13.5 | 0.293 | 0.7807 | 0.1 |
| 66 | 4.26 | 13.5 | 0.281 | 0.7550 | 0.1 |
| 67 | 4.30 | 13.5 | 0.274 | 0.7304 | 0.1 |
| 68 | 4.34 | 13.5 | 0.282 | 0.8199 | 0.1 |
| 69 | 4.38 | 13.5 | 0.295 | 0.7185 | 0.1 |
| 70 | 4.42 | 13.5 | 0.285 | 0.7473 | 0.1 |
| 71 | 4.46 | 13.5 | 0.287 | 0.7548 | 0.1 |
| 72 | 4.50 | 13.5 | 0.251 | 0.8703 | 0.1 |
| 73 | 4.54 | 13.5 | 0.299 | 0.8148 | 0.1 |
| 74 | 4.58 | 13.4 | 0.256 | 0.8418 | 0.1 |
| 75 | 4.62 | 13.4 | 0.303 | 0.7550 | 0.1 |
| 76 | 4.65 | 13.4 | 0.277 | 0.8359 | 0.1 |
| 77 | 4.69 | 13.4 | 0.282 | 0.8791 | 0.1 |
| 78 | 4.73 | 13.4 | 0.269 | 0.8471 | 0.1 |
| 79 | 4.77 | 13.4 | 0.246 | 0.8196 | 0.1 |
| 80 | 4.80 | 13.4 | 0.244 | 0.8276 | 0.1 |
| 81 | 4.84 | 13.4 | 0.271 | 0.8279 | 0.1 |
| 82 | 4.88 | 13.4 | 0.199 | 0.7929 | 0.0 |
| 83 | 4.91 | 13.4 | 0.240 | 0.7913 | 0.1 |
| 84 | 4.95 | 13.3 | 0.223 | 0.7830 | 0.1 |
| 85 | 4.98 | 13.3 | 0.256 | 0.8079 | 0.1 |
| 86 | 5.02 | 13.3 | 0.233 | 0.8234 | 0.1 |
| 87 | 5.07 | 13.3 | 0.232 | 0.7952 | 0.1 |
| 88 | 5.11 | 13.3 | 0.207 | 0.7911 | 0.0 |
| 89 | 5.15 | 13.3 | 0.242 | 0.8051 | 0.1 |
| 90 | 5.19 | 13.3 | 0.196 | 0.7913 | 0.0 |
| 91 | 5.23 | 13.3 | 0.233 | 0.7803 | 0.1 |
| 92 | 5.28 | 13.2 | 0.233 | 0.8097 | 0.1 |
| 93 | 5.32 | 13.2 | 0.212 | 0.7883 | 0.0 |
| 94 | 5.36 | 13.2 | 0.192 | 0.7703 | 0.0 |
| 95 | 5.40 | 13.2 | 0.248 | 0.7882 | 0.1 |
| 96 | 5.44 | 13.2 | 0.229 | 0.7985 | 0.1 |
| 97 | 5.48 | 13.2 | 0.228 | 0.7614 | 0.1 |
| 98 | 5.52 | 13.2 | 0.213 | 0.7933 | 0.0 |
| 99 | 5.56 | 13.2 | 0.217 | 0.7594 | 0.1 |
| 100 | 5.59 | 13.2 | 0.192 | 0.7793 | 0.0 |
| 101 | 5.63 | 13.1 | 0.220 | 0.8133 | 0.1 |
| 102 | 5.68 | 13.1 | 0.246 | 0.7936 | 0.1 |
| 103 | 5.73 | 13.1 | 0.199 | 0.8866 | 0.0 |
| 104 | 5.78 | 13.1 | 0.241 | 0.8645 | 0.1 |
| 105 | 5.83 | 13.1 | 0.214 | 0.8092 | 0.0 |
| 106 | 5.87 | 13.1 | 0.231 | 0.7555 | 0.1 |
| 107 | 5.91 | 13.1 | 0.191 | 0.7875 | 0.0 |
| 108 | 5.95 | 13.0 | 0.207 | 0.7759 | 0.0 |
| 109 | 5.99 | 13.0 | 0.196 | 0.7518 | 0.0 |
| 110 | 6.03 | 13.0 | 0.210 | 0.7578 | 0.1 |
| 111 | 6.07 | 13.0 | 0.191 | 0.7504 | 0.0 |
| 112 | 6.12 | 13.0 | 0.203 | 0.7724 | 0.0 |
| 113 | 6.16 | 13.0 | 0.188 | 0.7990 | 0.0 |
| 114 | 6.21 | 13.0 | 0.159 | 0.7767 | 0.0 |
| 115 | 6.25 | 12.9 | 0.189 | 0.7958 | 0.0 |
| 116 | 6.29 | 12.9 | 0.164 | 0.7847 | 0.0 |
| 117 | 6.33 | 12.9 | 0.179 | 0.8312 | 0.0 |
| 118 | 6.37 | 12.9 | 0.192 | 0.7722 | 0.0 |
| 119 | 6.41 | 12.9 | 0.192 | 0.7705 | 0.0 |
| 120 | 6.45 | 12.9 | 0.205 | 0.7202 | 0.1 |
| 121 | 6.50 | 12.9 | 0.217 | 0.7308 | 0.1 |
| 122 | 6.55 | 12.8 | 0.242 | 0.7875 | 0.1 |
| 123 | 6.62 | 12.8 | 0.270 | 0.8546 | 0.1 |
| 124 | 6.71 | 12.8 | 0.272 | 1.0446 | 0.1 |
| 125 | 6.81 | 12.7 | 0.354 | 1.1087 | 0.1 |
| 126 | 6.90 | 12.7 | 0.347 | 1.1115 | 0.1 |
| 127 | 7.01 | 12.7 | 0.395 | 1.3651 | 0.1 |
| 128 | 7.12 | 12.6 | 0.400 | 1.1693 | 0.1 |
| 129 | 7.22 | 12.6 | 0.323 | 1.1596 | 0.1 |
| 130 | 7.33 | 12.5 | 0.317 | 1.1396 | 0.1 |
| 131 | 7.41 | 12.5 | 0.297 | 1.0900 | 0.1 |
| 132 | 7.50 | 12.5 | 0.360 | 1.2116 | 0.1 |
| 133 | 7.61 | 12.4 | 0.324 | 1.2641 | 0.1 |
| 134 | 7.71 | 12.4 | 0.244 | 1.2385 | 0.0 |
| 135 | 7.80 | 12.4 | 0.310 | 1.2167 | 0.1 |
| 136 | 7.88 | 12.3 | 0.353 | 1.2375 | 0.1 |
| 137 | 7.99 | 12.3 | 0.309 | 1.3347 | 0.1 |
| 138 | 8.10 | 12.2 | 0.403 | 1.3428 | 0.1 |
| 139 | 8.32 | 12.1 | 0.713 | 1.5776 | 0.2 |
| 140 | 8.65 | 12.0 | 0.620 | 1.6535 | 0.2 |
| 141 | 8.88 | 11.9 | 0.705 | 1.5695 | 0.2 |
| 142 | 9.06 | 11.8 | 0.488 | 1.5566 | 0.1 |
| 143 | 9.25 | 11.7 | 0.498 | 1.4834 | 0.1 |
| 144 | 9.49 | 11.6 | 0.388 | 1.0513 | 0.1 |

The heat capacity comes to 1.92 MJ/(m³ K), and the last column to 0.0271 W/(m K). The mean mode moves at 0.30 km/s and has a width of 0.83 THz, against a mean spacing between branches of 9.64/144 = 0.067 THz. Weighted by the particle conductivity, the median speed is 0.79 km/s, the median lifetime 0.33 ps and the median mean free path 0.21 nm.

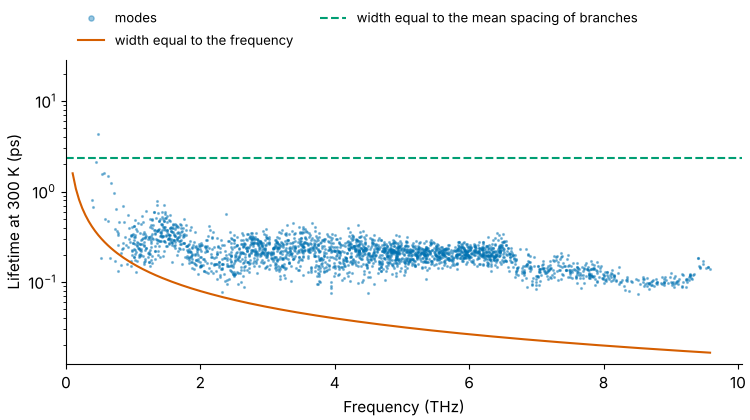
The lifetimes at 300 K of 2,500 modes of S4220, picked at random from the mesh's distinct wave vectors. Modes below the dashed line overlap their neighbours, as do some above it where branches crowd. Below the solid line a mode would hardly oscillate, and 8 of those drawn lie there.

#### The conductivity

Conductivities are in W/(m K). x, y and z are the Cartesian axes in which the conventional cell's unit vectors are a = (1.000, 0.000, 0.000), b = (−0.364, 0.931, 0.000), c = (−0.239, −0.426, 0.872).

| T (K) | xx | yy | zz | yz | xz | xy | Mean as particles | Mean between branches | Mean in total | Width ÷ frequency, capped at 100%, mean by heat capacity |
| --- | --- | --- | --- | --- | --- | --- | --- | --- | --- | --- |
| 50 | 0.329 | 0.324 | 0.338 | −0.041 | 0.003 | −0.001 | 0.145 | 0.185 | 0.330 | 4.4% |
| 100 | 0.467 | 0.443 | 0.460 | −0.034 | −0.007 | 0.006 | 0.075 | 0.381 | 0.457 | 8.1% |
| 150 | 0.513 | 0.490 | 0.505 | −0.031 | −0.009 | 0.004 | 0.052 | 0.451 | 0.503 | 11.8% |
| 200 | 0.521 | 0.502 | 0.514 | −0.027 | −0.009 | 0.002 | 0.040 | 0.473 | 0.512 | 15.5% |
| 300 | 0.504 | 0.495 | 0.501 | −0.021 | −0.008 | −0.003 | 0.027 | 0.473 | 0.500 | 22.9% |
| 400 | 0.477 | 0.477 | 0.478 | −0.015 | −0.007 | −0.007 | 0.020 | 0.457 | 0.478 | 30.1% |
| 500 | 0.451 | 0.458 | 0.456 | −0.011 | −0.005 | −0.009 | 0.016 | 0.438 | 0.455 | 37.0% |
| 600 | 0.426 | 0.439 | 0.434 | −0.008 | −0.004 | −0.012 | 0.014 | 0.420 | 0.433 | 43.5% |
| 750 | 0.394 | 0.414 | 0.406 | −0.004 | −0.003 | −0.014 | 0.011 | 0.394 | 0.405 | 52.4% |
| 900 | 0.366 | 0.391 | 0.381 | −0.001 | −0.003 | −0.016 | 0.009 | 0.371 | 0.380 | 60.3% |

At 300 K the principal values are 0.475, 0.505 and 0.520, and the terms between branches give 95% of the mean. From 300 to 600 K the mean goes as T to the power −0.21, where particles with a classical heat capacity would give −1. The value at 50 K hangs on few modes, and is the least sure.

With the heat capacity C, the mean conductivity gives the diffusivity κ/C, which sets how fast a change of temperature spreads, and the effusivity √(κC), which sets how much heat a surface takes up.

| T (K) | κ (W/(m K)) | C (MJ/(m³ K)) | Diffusivity (mm²/s) | Effusivity (W √s/(m² K)) |
| --- | --- | --- | --- | --- |
| 100 | 0.457 | 1.37 | 0.333 | 790 |
| 300 | 0.500 | 1.92 | 0.260 | 980 |
| 600 | 0.433 | 2.00 | 0.217 | 930 |

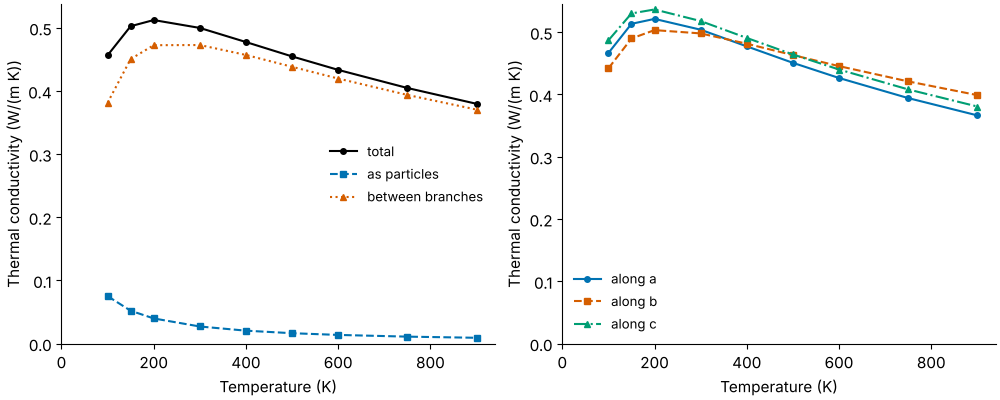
The lattice's thermal conductivity of S4220, from the first run (on a mesh, with Lorentzian lines), as the mean over directions with its two parts (left), and in total along the conventional cell's axes (right).

#### Which phonons carry it

| Frequency (THz) | Particle conductivity at 300 K (mW/(m K)) |
| --- | --- |
| 0.00 to 0.48 | 5.0 |
| 0.48 to 0.96 | 7.9 |
| 0.96 to 1.44 | 1.4 |
| 1.44 to 1.92 | 0.9 |
| 1.92 to 2.41 | 0.9 |
| 2.41 to 2.89 | 1.2 |
| 2.89 to 3.37 | 1.5 |
| 3.37 to 3.85 | 1.6 |
| 3.85 to 4.33 | 1.1 |
| 4.33 to 4.81 | 1.1 |
| 4.81 to 5.29 | 0.7 |
| 5.29 to 5.77 | 0.6 |
| 5.77 to 6.25 | 0.5 |
| 6.25 to 6.73 | 0.5 |
| 6.73 to 7.22 | 0.4 |
| 7.22 to 7.70 | 0.3 |
| 7.70 to 8.18 | 0.4 |
| 8.18 to 8.66 | 0.3 |
| 8.66 to 9.14 | 0.4 |
| 9.14 to 9.62 | 0.2 |

| Mean free path up to (nm) | Share of the particle conductivity |
| --- | --- |
| 0.030 | 1.2% |
| 0.060 | 12.0% |
| 0.12 | 37.8% |
| 0.24 | 51.4% |
| 0.48 | 56.8% |
| 0.96 | 65.3% |
| 1.9 | 70.3% |
| 3.9 | 81.9% |
| 7.7 | 92.8% |

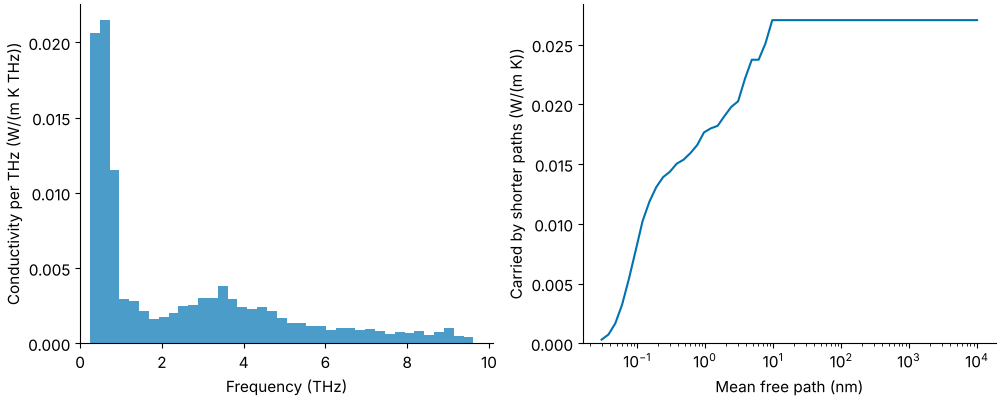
Which phonons of S4220 carry the particle part of the conductivity at 300 K, by frequency (left) and accumulated over mean free path (right). Half of it comes from under 1.2 THz, and half from paths shorter than 0.21 nm.

Walls a distance L apart add a rate of about v/L to each mode. This is the mean conductivity with them, taking the terms between branches as unchanged, beside that of an isotopically pure crystal.

| T (K) | Large crystal | L = 10 nm | L = 30 nm | L = 100 nm | L = 1,000 nm | No isotopes |
| --- | --- | --- | --- | --- | --- | --- |
| 100 | 0.457 | 0.436 | 0.445 | 0.452 | 0.456 | 0.457 |
| 300 | 0.500 | 0.497 | 0.498 | 0.499 | 0.500 | 0.500 |
| 600 | 0.433 | 0.432 | 0.433 | 0.433 | 0.433 | 0.433 |

#### Convergence

At 300 K, as means over directions in W/(m K):

| Run | Wave vectors | Range of the constants (Å) | As particles | Between branches | Total |
| --- | --- | --- | --- | --- | --- |
| Main | 100 | 5.88 | 0.027 | 0.473 | 0.500 |
| Coarser mesh | 36 | 5.88 | 0.022 | 0.472 | 0.495 |
| Coarser mesh and shorter range | 36 | 4.82 | 0.023 | 0.474 | 0.497 |

The bar below also uses the test against r²SCAN+rVV10 that was made for the thermal expansion, in which the potential's harmonic forces were 0.99 times DFT's, and its anharmonic ones 0.97 times.

The runs' differences give an error bar on the mean at 300 K. Where the finer mesh gives more, what a mesh misses is taken to go as its spacing. The particle part goes as the harmonic constants to the power 3.5, over the square of the cubic ones, and the coherence roughly as the root of the harmonic ones. Scaling each set to match DFT's forces gives the last two rows.

| Source | Arithmetic | Change (W/(m K)) |
| --- | --- | --- |
| Mesh, carried on to an endless one | (0.500 − 0.495)/(∛(100/36) − 1) | 0.012 |
| Range of the constants | 0.497 − 0.495 | 0.002 |
| The potential against DFT, in the particle part | 0.027 × (0.97²/0.99^3.5 − 1) | −0.001 |
| The potential against DFT, in the coherence | 0.473 × (1/√0.99 − 1) | 0.002 |

The root of the sum of their squares is 0.012 W/(m K).

A finite mesh misses the longest sound waves, and relaxation times treat collisions that keep the crystal momentum as if they resisted the flow. Both tend to make the value too low, and leaving out four-phonon scattering and defects makes it too high.

### The polymorph's values

At 300 K the mean is 0.500 ± 0.012 W/(m K). That bar is the mean's alone, and covers the mesh and the range of the third-order constants, and the potential's difference from DFT. It doesn't cover the harmonic supercell's size, four-phonon scattering, the shift of frequencies with temperature or defects, which may matter more.

At 300 K S4220 conducts 0.504, 0.498 and 0.518 W/(m K) along its conventional axes a, b and c. Half of its particle part comes from mean free paths under 0.21 nm, and grains of 30 nm would bring the mean down to 0.498 W/(m K).

In S4220 the modes' widths at 300 K average 23% of their frequencies, counting none as over 100%, and modes wider than their frequency hold 0.4% of the heat capacity. The theory takes the widths to be small, so the value is far rougher than its bar. In S4220 42% of the rms force at 100 K isn't harmonic, so its values at that temperature and above are rough. No separate long-range electric term is added to the phonons, so the splitting of longitudinal from transverse optical modes is missing at Γ and rough near it. The values are for a perfect crystal, and assume that the phase survives at each temperature.

The terms between branches here have Lorentzian lines, which overstate the pairs of modes that lie far apart in frequency. A rough test took the modes as damped oscillators instead, with 16 wave vectors, a small supercell and the widths found before. At 300 K it lowers the mean conductivity of S4220 by 7%, or 9% in the worst direction. So the values with Lorentzians are probably too high by about that much, which their bars don't cover.

Further known sources of error: the Lorentzian lines, which overstate the terms between branches.

## Inelastic neutron scattering of polymorph S4220

The phonons here are calculated in the learned interatomic potential that was used for the structure search.

A neutron that creates a phonon loses that phonon's energy, so the scattering at each momentum transfer Q maps the spectrum. For one mode of angular frequency ω and eigenvector e, the strength is |Σ b·exp(−Q·U·Q/2)·(Q·e)/√m|²·(n + 1)·ħ/(2ω). Σ runs over the primitive cell's N atoms, b is the natural element's coherent scattering length in pymatgen's table, U the atom's mean square displacement, m its mass and n the mode's occupation. The dynamical matrix is taken at Q with the atoms' positions in its phases, so e already holds the phase factor through which the atoms interfere. S(Q, E) is the sum of the strengths in an energy bin, averaged over the directions of Q, and divided by N and by the bin's width. Modes under 0.1 THz are left out.

### Polymorph S4220

The phonons are the learned potential's, from a supercell of 288 atoms. In each of 40 shells of Q, 0.25 1/Å thick, 100 vectors were drawn at random. The table gives S(Q, E) in thousandths of fm² per meV and atom, averaged over ranges of Q in 1/Å. Empty rows are skipped. Below the optical modes the scattering comes from few of the vectors, and is the least sure. Warming fills the low modes, but its thermal factor also weakens every one-phonon line, so the warm spectrum can lie under the cold one at high energies.

| Energy (meV) | 20 K, Q 0 to 2 | 20 K, Q 2 to 4 | 20 K, Q 4 to 6 | 20 K, Q 6 to 8 | 20 K, Q 8 to 10 | 300 K, Q 2 to 10 |
| --- | --- | --- | --- | --- | --- | --- |
| 0.0 to 1.0 | 0.8 | 7.9 | 35.8 | 42.4 | 16.3 | 127.4 |
| 1.0 to 2.1 | 1.4 | 64.7 | 38.6 | 194.8 | 224.4 | 524.2 |
| 2.1 to 3.1 | 4.4 | 100.1 | 144.4 | 231.8 | 366.8 | 600.7 |
| 3.1 to 4.1 | 8.3 | 119.2 | 275.6 | 410.7 | 710.0 | 709.0 |
| 4.1 to 5.2 | 13.4 | 162.2 | 346.5 | 574.3 | 841.9 | 767.9 |
| 5.2 to 6.2 | 10.0 | 143.7 | 312.0 | 511.3 | 745.5 | 668.7 |
| 6.2 to 7.3 | 10.1 | 138.3 | 295.3 | 492.2 | 727.2 | 569.8 |
| 7.3 to 8.3 | 8.4 | 114.3 | 249.2 | 414.7 | 610.6 | 443.8 |
| 8.3 to 9.3 | 7.0 | 87.2 | 200.2 | 333.2 | 473.8 | 352.0 |
| 9.3 to 10.4 | 9.1 | 110.2 | 243.8 | 426.9 | 605.7 | 427.1 |
| 10.4 to 11.4 | 11.0 | 113.7 | 274.3 | 465.7 | 653.5 | 431.5 |
| 11.4 to 12.4 | 11.3 | 110.0 | 270.3 | 463.8 | 641.5 | 399.1 |
| 12.4 to 13.5 | 10.4 | 98.1 | 243.7 | 423.3 | 608.5 | 348.6 |
| 13.5 to 14.5 | 11.1 | 96.2 | 235.6 | 438.7 | 603.7 | 332.7 |
| 14.5 to 15.5 | 11.1 | 85.2 | 222.7 | 410.6 | 560.5 | 296.1 |
| 15.5 to 16.6 | 10.9 | 80.4 | 214.2 | 379.3 | 551.8 | 268.8 |
| 16.6 to 17.6 | 10.5 | 71.5 | 192.1 | 342.1 | 458.9 | 227.0 |
| 17.6 to 18.7 | 10.6 | 71.8 | 191.0 | 350.9 | 483.2 | 222.4 |
| 18.7 to 19.7 | 11.2 | 68.9 | 179.9 | 316.3 | 435.0 | 194.4 |
| 19.7 to 20.7 | 12.1 | 66.8 | 168.9 | 299.1 | 428.2 | 177.6 |
| 20.7 to 21.8 | 10.4 | 52.4 | 140.5 | 241.2 | 343.0 | 139.7 |
| 21.8 to 22.8 | 10.6 | 52.4 | 137.1 | 238.5 | 338.1 | 134.7 |
| 22.8 to 23.8 | 9.1 | 44.0 | 118.1 | 199.5 | 279.6 | 110.3 |
| 23.8 to 24.9 | 8.8 | 41.4 | 104.9 | 185.5 | 267.6 | 101.1 |
| 24.9 to 25.9 | 8.3 | 37.3 | 97.8 | 177.4 | 263.1 | 95.0 |
| 25.9 to 26.9 | 9.0 | 38.7 | 99.6 | 178.6 | 261.0 | 95.0 |
| 26.9 to 28.0 | 4.3 | 20.5 | 53.5 | 91.9 | 137.6 | 47.4 |
| 28.0 to 29.0 | 2.4 | 11.5 | 30.2 | 51.5 | 77.3 | 25.1 |
| 29.0 to 30.1 | 2.3 | 11.2 | 31.9 | 54.0 | 77.8 | 25.0 |
| 30.1 to 31.1 | 3.1 | 13.6 | 37.4 | 63.1 | 86.4 | 28.4 |
| 31.1 to 32.1 | 2.6 | 12.7 | 36.2 | 61.3 | 87.5 | 25.3 |
| 32.1 to 33.2 | 3.2 | 14.9 | 43.3 | 69.4 | 100.4 | 29.1 |
| 33.2 to 34.2 | 1.5 | 7.6 | 22.2 | 37.5 | 52.7 | 15.2 |
| 34.2 to 35.2 | 0.6 | 2.8 | 8.3 | 12.7 | 19.5 | 4.9 |
| 35.2 to 36.3 | 0.8 | 4.5 | 10.6 | 17.5 | 23.3 | 6.4 |
| 36.3 to 37.3 | 0.7 | 3.5 | 8.8 | 13.6 | 18.8 | 5.2 |
| 37.3 to 38.3 | 0.8 | 4.3 | 11.6 | 18.6 | 23.8 | 6.9 |
| 38.3 to 39.4 | 1.2 | 4.7 | 14.8 | 20.4 | 31.7 | 8.9 |
| 39.4 to 40.4 | 0.4 | 1.3 | 4.1 | 7.7 | 9.4 | 2.8 |

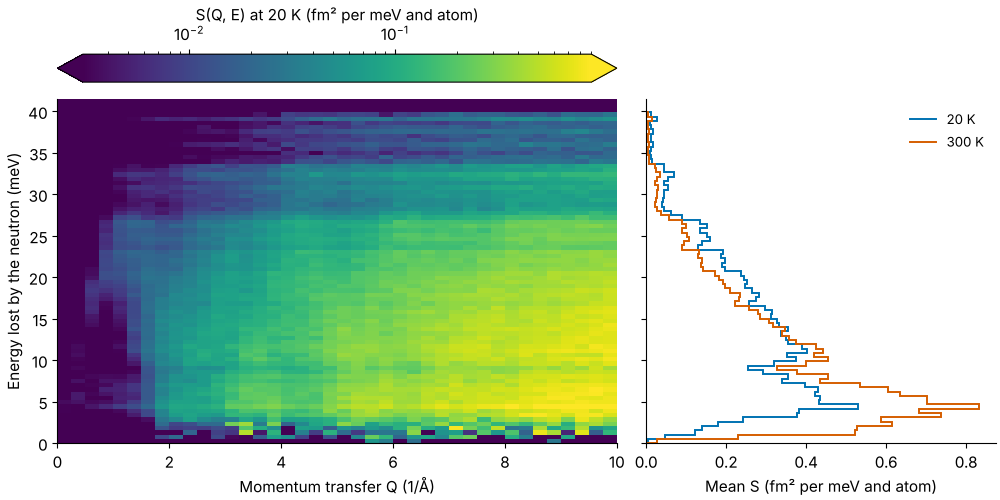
The coherent one-phonon scattering by a powder of S4220 at 20 K (left, on a logarithmic scale), and its mean over Q from 2 to 10 1/Å at two temperatures (right). The speckle comes from sampling 100 vectors in each shell of Q.

These are the peaks of the mean spectrum at 20 K. A peak is a bin, 0.52 meV wide, that stands over three combined standard errors above the dip between it and any higher one. The search starts after the first bin that lies wholly above 0.1 THz, and at most the ten highest are listed.

| Energy (meV) | THz | S (fm² per meV and atom) | Standard error of S over ten batches of directions |
| --- | --- | --- | --- |
| 4.4 | 1.06 | 0.5306 | ±0.0113 |
| 11.1 | 2.69 | 0.4012 | ±0.0060 |
| 17.9 | 4.32 | 0.2829 | ±0.0038 |
| 24.6 | 5.95 | 0.1603 | ±0.0024 |
| 26.2 | 6.33 | 0.1532 | ±0.0034 |
| 30.8 | 7.45 | 0.0550 | ±0.0012 |
| 32.4 | 7.83 | 0.0686 | ±0.0015 |
| 36.0 | 8.71 | 0.0162 | ±0.0007 |
| 37.6 | 9.08 | 0.0175 | ±0.0004 |
| 39.1 | 9.46 | 0.0263 | ±0.0007 |

### Limits

As a test, six supercells were drawn from the harmonic phonons' own distribution of displacements, with zero-point motion. This is the rms force that the harmonic constants miss in them, as a share of the whole, at the first of 100, 300 and 600 K where it passes 40%. A large share need not shift an element's mean frequency much.

| T (K) | All atoms of S4220 | Li | Na | Cl | Cu | Ag |
| --- | --- | --- | --- | --- | --- | --- |
| 100 | 42% | 72% | 26% | 41% | 36% | 31% |

The bars cover the sampling alone. Incoherent scattering, absorption, scattering by several phonons and the modes' widths are left out, as is which Q and E an instrument can reach. In S4220 42% of the rms force at 100 K isn't harmonic, so its values at that temperature and above are rough. No separate long-range electric term is added to the phonons, so the splitting of longitudinal from transverse optical modes is missing at Γ and rough near it.

## Powder patterns and thermal motion of polymorph S4220

DFT here is VASP in r²SCAN+rVV10.

The phonons here are calculated in the learned interatomic potential that was used for the structure search.

A powder pattern is how a laboratory would recognise the phase. The lines' places follow from the cell by Bragg's law, λ = 2d sin θ, and their strengths from the structure factor F = Σ f·exp(−2π² g·U·g)·exp(2πi g·r), summed over the atoms. Here g is the reciprocal vector of length 1/d, r an atom's place, U its tensor of mean square displacements, and f its scattering strength. For X-rays f starts at the atomic number and falls with sin θ/λ, and for neutrons it's a fixed length, which doesn't grow with the atomic number. Both come from standard tables for neutral, natural atoms. The wavelength is set to λ = 1.5406 Å (copper Kα₁) throughout.

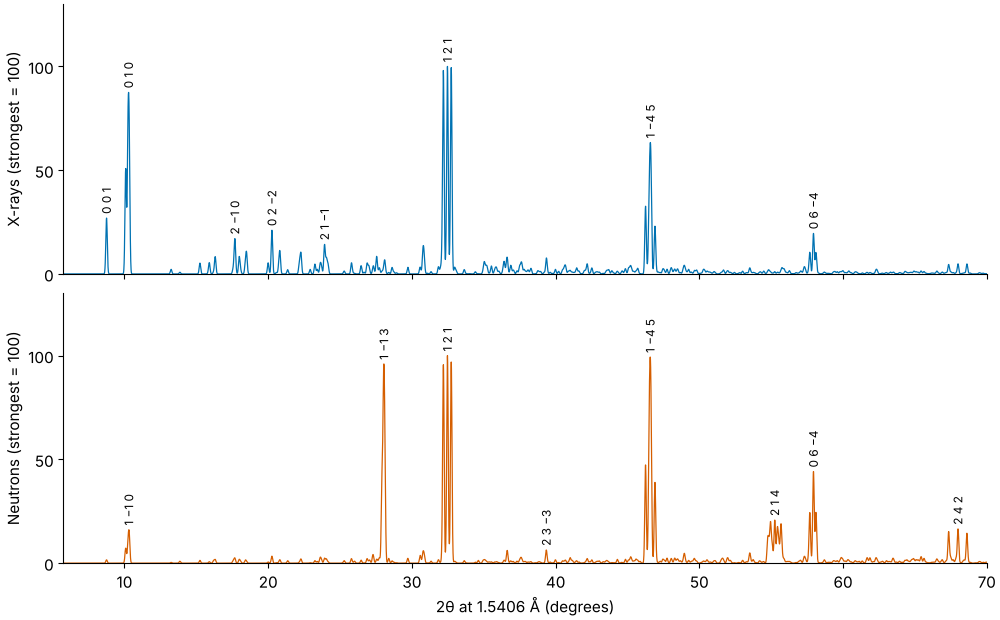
The calculated powder pattern of S4220, for X-rays (top) and neutrons (bottom). Lines are given a full width of 0.12°, and some strong peaks are labelled, in the conventional cell of S4220, by the reflection that adds the most at their top.

### Polymorph S4220

DFT's static cell, in P1, has a = 10.173, b = 10.236 and c = 11.465 Å, with α = 108.3°, β = 104.0° and γ = 111.1°. The thermal strain comes from the learned potential's phonons in twelve strained cells. To first order it is the elastic compliance times Σ E·γ/V, where E is a mode's energy with its zero-point part, γ its Grüneisen tensor and V the volume. At 300 K that gives 1.53%, 1.32% and 1.36% along a, b and c. The cell then has a = 10.328, b = 10.372 and c = 11.621 Å, with α = 108.1°, β = 104.1° and γ = 111.8°, which is 3.8% larger in volume. The fractional coordinates are left as DFT's.

#### Thermal motion

An atom of mass m has U = Σ E·e·e*/(m·ω²), averaged over the mesh's wave vectors and summed over the branches, where E is a mode's energy with its zero-point part and e the atom's part of its eigenvector. These come from the learned potential's harmonic phonons, on a mesh of 8×8×6. A finite mesh misses a little of the longest waves' motion. At 300 K the distinct sites have the following, in Å², with B = 8π²U for the mean.

| Element and Wyckoff letter | x | y | z | Least U | Middle | Greatest | Mean U | B |
| --- | --- | --- | --- | --- | --- | --- | --- | --- |
| Li a | 0.7585 | 0.0162 | 0.7406 | 0.0316 | 0.0408 | 0.1816 | 0.0847 | 6.69 |
| Li a | 0.4142 | 0.6966 | 0.7364 | 0.0280 | 0.0360 | 0.0639 | 0.0426 | 3.37 |
| Li a | 0.2940 | 0.4168 | 0.3596 | 0.0321 | 0.0683 | 0.0777 | 0.0594 | 4.69 |
| Li a | 0.3367 | 0.8588 | 0.4854 | 0.0351 | 0.0454 | 0.0487 | 0.0431 | 3.40 |
| Li a | 0.0560 | 0.9507 | 0.6220 | 0.0347 | 0.0374 | 0.0479 | 0.0400 | 3.16 |
| Na a | 0.8506 | 0.8583 | 0.9896 | 0.0185 | 0.0214 | 0.0352 | 0.0251 | 1.98 |
| Na a | 0.5407 | 0.9237 | 0.1092 | 0.0202 | 0.0213 | 0.0236 | 0.0217 | 1.71 |
| Na a | 0.1193 | 0.7681 | 0.8569 | 0.0193 | 0.0230 | 0.0272 | 0.0232 | 1.83 |
| Na a | 0.4631 | 0.1018 | 0.8676 | 0.0187 | 0.0240 | 0.0243 | 0.0223 | 1.76 |
| Na a | 0.4977 | 0.5030 | 0.9898 | 0.0197 | 0.0228 | 0.0281 | 0.0235 | 1.86 |
| Na a | 0.8809 | 0.2571 | 0.1078 | 0.0192 | 0.0248 | 0.0287 | 0.0242 | 1.91 |
| Na a | 0.2086 | 0.5871 | 0.1027 | 0.0205 | 0.0239 | 0.0265 | 0.0236 | 1.87 |
| Na a | 0.0886 | 0.3436 | 0.7351 | 0.0185 | 0.0229 | 0.0276 | 0.0230 | 1.82 |
| Na a | 0.2535 | 0.0197 | 0.2440 | 0.0189 | 0.0218 | 0.0228 | 0.0212 | 1.67 |
| Na a | 0.6200 | 0.7631 | 0.3684 | 0.0196 | 0.0209 | 0.0237 | 0.0214 | 1.69 |
| Na a | 0.9765 | 0.0989 | 0.3757 | 0.0188 | 0.0239 | 0.0274 | 0.0234 | 1.85 |
| Na a | 0.9211 | 0.6816 | 0.2369 | 0.0205 | 0.0221 | 0.0236 | 0.0221 | 1.74 |
| Na a | 0.6664 | 0.1726 | 0.4966 | 0.0166 | 0.0239 | 0.0243 | 0.0216 | 1.71 |
| Cl a | 0.5032 | 0.7150 | 0.5538 | 0.0178 | 0.0282 | 0.1044 | 0.0501 | 3.96 |
| Cl a | 0.7321 | 0.8065 | 0.1763 | 0.0166 | 0.0183 | 0.0205 | 0.0185 | 1.46 |
| Cl a | 0.6397 | 0.5295 | 0.8129 | 0.0190 | 0.0253 | 0.0282 | 0.0242 | 1.91 |
| Cl a | 0.6444 | 0.9569 | 0.9099 | 0.0162 | 0.0205 | 0.0258 | 0.0208 | 1.64 |
| Cl a | 0.5527 | 0.1033 | 0.6643 | 0.0151 | 0.0221 | 0.0313 | 0.0228 | 1.80 |
| Cl a | 0.9369 | 0.8999 | 0.7888 | 0.0181 | 0.0211 | 0.0302 | 0.0231 | 1.83 |
| Cl a | 0.2845 | 0.2199 | 0.7689 | 0.0174 | 0.0187 | 0.0334 | 0.0231 | 1.83 |
| Cl a | 0.4735 | 0.3069 | 0.4558 | 0.0189 | 0.0205 | 0.0286 | 0.0226 | 1.79 |
| Cl a | 0.3593 | 0.0495 | 0.0524 | 0.0179 | 0.0207 | 0.0231 | 0.0206 | 1.62 |
| Cl a | 0.3956 | 0.4728 | 0.1900 | 0.0191 | 0.0216 | 0.0266 | 0.0225 | 1.77 |
| Cl a | 0.3206 | 0.6367 | 0.9112 | 0.0154 | 0.0189 | 0.0231 | 0.0191 | 1.51 |
| Cl a | 0.6921 | 0.3876 | 0.0623 | 0.0173 | 0.0190 | 0.0248 | 0.0204 | 1.61 |
| Cl a | 0.0285 | 0.7235 | 0.0505 | 0.0174 | 0.0175 | 0.0193 | 0.0181 | 1.43 |
| Cl a | 0.2297 | 0.8087 | 0.6705 | 0.0195 | 0.0199 | 0.0261 | 0.0218 | 1.72 |
| Cl a | 0.1093 | 0.5553 | 0.3016 | 0.0230 | 0.0274 | 0.0349 | 0.0284 | 2.24 |
| Cl a | 0.1521 | 0.9603 | 0.4332 | 0.0185 | 0.0203 | 0.0251 | 0.0213 | 1.68 |
| Cl a | 0.0757 | 0.1534 | 0.1913 | 0.0169 | 0.0204 | 0.0285 | 0.0219 | 1.73 |
| Cl a | 0.4325 | 0.8836 | 0.3038 | 0.0159 | 0.0179 | 0.0196 | 0.0178 | 1.41 |
| Cl a | 0.7747 | 0.2178 | 0.3051 | 0.0183 | 0.0225 | 0.0258 | 0.0222 | 1.75 |
| Cl a | 0.9421 | 0.3155 | 0.9053 | 0.0176 | 0.0214 | 0.0238 | 0.0209 | 1.65 |
| Cl a | 0.8593 | 0.0492 | 0.5585 | 0.0162 | 0.0177 | 0.0182 | 0.0174 | 1.37 |
| Cl a | 0.9043 | 0.4713 | 0.6589 | 0.0178 | 0.0223 | 0.0360 | 0.0254 | 2.00 |
| Cl a | 0.8311 | 0.6673 | 0.4369 | 0.0172 | 0.0205 | 0.0334 | 0.0237 | 1.87 |
| Cl a | 0.2061 | 0.4046 | 0.5545 | 0.0249 | 0.0293 | 0.0371 | 0.0304 | 2.40 |
| Cu a | 0.4322 | 0.2627 | 0.6428 | 0.0319 | 0.0428 | 0.0782 | 0.0510 | 4.02 |
| Cu a | 0.8369 | 0.4595 | 0.4479 | 0.0204 | 0.0367 | 0.0524 | 0.0365 | 2.88 |
| Cu a | 0.1279 | 0.5651 | 0.5039 | 0.0301 | 0.0355 | 0.0580 | 0.0412 | 3.25 |
| Cu a | 0.8086 | 0.4523 | 0.9009 | 0.0246 | 0.0451 | 0.0738 | 0.0479 | 3.78 |
| Ag a | 0.7070 | 0.6120 | 0.6231 | 0.0240 | 0.0338 | 0.0361 | 0.0313 | 2.47 |
| Ag a | 0.5607 | 0.3358 | 0.2405 | 0.0238 | 0.0292 | 0.0331 | 0.0287 | 2.27 |

| T (K) | Mean U of Li | Mean U of Na | Mean U of Cl | Mean U of Cu | Mean U of Ag |
| --- | --- | --- | --- | --- | --- |
| 0 | 0.0138 | 0.0053 | 0.0041 | 0.0046 | 0.0030 |
| 100 | 0.0224 | 0.0090 | 0.0087 | 0.0153 | 0.0103 |
| 200 | 0.0375 | 0.0157 | 0.0158 | 0.0296 | 0.0201 |
| 300 | 0.0539 | 0.0228 | 0.0232 | 0.0441 | 0.0300 |
| 400 | 0.0708 | 0.0301 | 0.0307 | 0.0587 | 0.0399 |
| 600 | 0.1050 | 0.0447 | 0.0459 | 0.0880 | 0.0598 |
| 900 | 0.1568 | 0.0668 | 0.0686 | 0.1318 | 0.0897 |

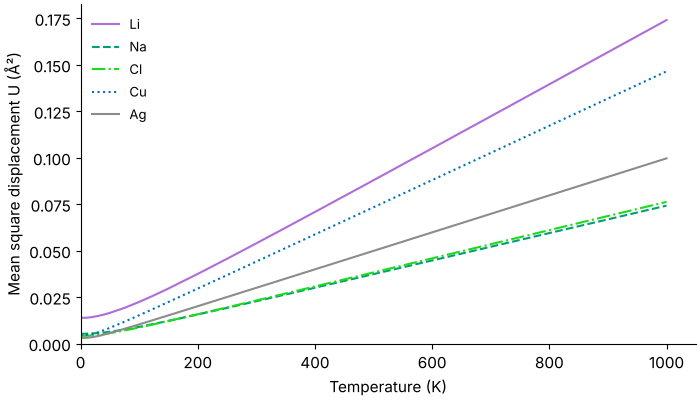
The harmonic mean square displacement along one direction in S4220, averaged over directions and over each element's atoms. What remains at 0 K is zero-point motion.

#### The strongest X-ray line, worked through

For 2 1 −4, d = 2.7334 Å, so 2θ = 32.74° and sin θ/λ = 0.1829 per Å. Each element's sum is over its atoms in the calculated cell of 48, and holds their phases and thermal factors.

| Element | f (electrons) | Sum, real part | Imaginary part |
| --- | --- | --- | --- |
| Li | 1.79 | −4.050 | −2.108 |
| Na | 8.57 | −11.153 | −4.738 |
| Cl | 12.52 | −19.627 | −8.596 |
| Cu | 24.16 | −1.848 | −0.215 |
| Ag | 39.19 | −1.837 | −0.167 |

Adding f times each sum gives |F| = 493.2 electrons. The line's strength is |F|² times the number of equivalent reflections, 2, times the Lorentz and polarisation factor (1 + cos²2θ)/(sin²θ·cos θ) = 22.4. Neutrons have the same form without the factor 1 + cos²2θ.

#### Lines

From 2θ = 3.1° to 70°, 211 distinct reflections reach 1% of the strongest for X-rays or for neutrons. These are the 150 strongest. Reflections that overlap are listed apart.

| h k l | d (Å) | 2θ (°) | Equivalents | X-ray F (electrons) | X-ray strength (strongest = 100) | Neutron F (fm) | Neutron strength (strongest = 100) |
| --- | --- | --- | --- | --- | --- | --- | --- |
| 0 0 1 | 10.0960 | 8.75 | 2 | 66.1 | 27.3 | 9.4 | 1.6 |
| 1 0 0 | 8.7680 | 10.08 | 2 | 83.6 | 32.8 | 16.9 | 4.0 |
| 0 1 −1 | 8.7603 | 10.09 | 2 | 62.8 | 18.5 | 15.6 | 3.4 |
| 0 1 0 | 8.6274 | 10.25 | 2 | 117.7 | 63.0 | 25.6 | 8.8 |
| 1 −1 0 | 8.5590 | 10.33 | 2 | 114.9 | 59.1 | 30.3 | 12.2 |
| 1 −1 1 | 6.6798 | 13.24 | 2 | 28.8 | 2.3 | 6.7 | 0.4 |
| 1 1 −1 | 5.8060 | 15.25 | 2 | 51.2 | 5.3 | 14.9 | 1.4 |
| 0 1 −2 | 5.5687 | 15.90 | 2 | 53.3 | 5.3 | 11.1 | 0.7 |
| 1 0 −2 | 5.4297 | 16.31 | 2 | 69.0 | 8.4 | 18.0 | 1.7 |
| 0 0 2 | 5.0480 | 17.55 | 2 | 34.7 | 1.8 | 9.4 | 0.4 |
| 1 −2 1 | 5.0183 | 17.66 | 2 | 50.0 | 3.8 | 15.5 | 1.1 |
| 1 1 −2 | 5.0178 | 17.66 | 2 | 59.1 | 5.2 | 12.3 | 0.7 |
| 2 −1 0 | 5.0074 | 17.70 | 2 | 79.2 | 9.4 | 14.3 | 0.9 |
| 1 −2 0 | 4.9288 | 17.98 | 2 | 75.1 | 8.2 | 19.7 | 1.7 |
| −2 1 1 | 4.9043 | 18.07 | 2 | 35.8 | 1.8 | 13.4 | 0.8 |
| 0 2 −1 | 4.8157 | 18.41 | 2 | 58.3 | 4.7 | 17.9 | 1.4 |
| 2 0 −1 | 4.7941 | 18.49 | 2 | 84.0 | 9.6 | 13.3 | 0.7 |
| 1 −1 2 | 4.4371 | 20.00 | 2 | 68.3 | 5.4 | 12.7 | 0.6 |
| 0 2 −2 | 4.3801 | 20.26 | 2 | 137.0 | 21.3 | 30.3 | 3.2 |
| 2 −2 0 | 4.2795 | 20.74 | 2 | 51.4 | 2.8 | 6.8 | 0.2 |
| −1 1 2 | 4.2643 | 20.81 | 2 | 96.3 | 9.9 | 21.5 | 1.5 |
| 2 −1 1 | 4.1592 | 21.35 | 2 | 39.4 | 1.6 | 7.5 | 0.2 |
| −1 2 1 | 4.0084 | 22.16 | 2 | 39.3 | 1.5 | 6.4 | 0.1 |
| 2 −2 1 | 4.0060 | 22.17 | 2 | 68.1 | 4.4 | 10.7 | 0.3 |
| −2 1 2 | 3.9875 | 22.28 | 2 | 103.4 | 9.9 | 26.4 | 2.0 |
| −2 2 1 | 3.8775 | 22.92 | 2 | 50.4 | 2.2 | 9.2 | 0.2 |
| 1 1 1 | 3.8229 | 23.25 | 2 | 75.2 | 4.8 | 21.3 | 1.2 |
| 1 1 −3 | 3.7962 | 23.41 | 2 | 51.8 | 2.2 | 17.8 | 0.8 |
| 1 0 2 | 3.7640 | 23.62 | 2 | 74.2 | 4.5 | 31.1 | 2.5 |
| 0 1 −3 | 3.7507 | 23.70 | 2 | 64.0 | 3.3 | 23.7 | 1.5 |
| 2 1 −1 | 3.7187 | 23.91 | 2 | 92.5 | 6.9 | 23.5 | 1.4 |
| 1 2 −2 | 3.7169 | 23.92 | 2 | 89.4 | 6.4 | 19.3 | 0.9 |
| 0 1 2 | 3.6984 | 24.04 | 2 | 67.8 | 3.6 | 27.6 | 1.9 |
| 2 1 −2 | 3.6961 | 24.06 | 2 | 66.7 | 3.5 | 6.3 | 0.1 |
| 1 0 −3 | 3.6809 | 24.16 | 2 | 76.2 | 4.6 | 16.5 | 0.7 |
| 0 2 1 | 3.4507 | 25.80 | 2 | 82.3 | 4.6 | 23.8 | 1.2 |
| 0 0 3 | 3.3653 | 26.46 | 2 | 79.1 | 4.1 | 26.6 | 1.5 |
| 2 1 0 | 3.3140 | 26.88 | 2 | 90.2 | 5.1 | 33.0 | 2.2 |
| 1 −3 2 | 3.3000 | 27.00 | 2 | 67.9 | 2.9 | 3.2 | 0.0 |
| 2 1 −3 | 3.2667 | 27.28 | 2 | 40.1 | 1.0 | 38.5 | 2.9 |
| 3 −2 0 | 3.2607 | 27.33 | 2 | 71.2 | 3.1 | 27.9 | 1.5 |
| 2 −1 2 | 3.2384 | 27.52 | 2 | 75.7 | 3.4 | 14.9 | 0.4 |
| 1 −3 0 | 3.2351 | 27.55 | 2 | 73.0 | 3.2 | 22.2 | 1.0 |
| 1 −2 3 | 3.2331 | 27.57 | 2 | 65.9 | 2.6 | 17.5 | 0.6 |
| −3 2 1 | 3.2141 | 27.73 | 2 | 50.3 | 1.5 | 34.8 | 2.3 |
| −3 1 2 | 3.2140 | 27.73 | 2 | 50.9 | 1.5 | 8.5 | 0.1 |
| −2 2 2 | 3.1937 | 27.91 | 2 | 46.5 | 1.3 | 142.4 | 38.3 |
| 1 −1 3 | 3.1815 | 28.02 | 2 | 53.7 | 1.7 | 147.9 | 41.0 |
| 0 3 −2 | 3.1803 | 28.03 | 2 | 19.4 | 0.2 | 138.6 | 36.0 |
| 3 0 −1 | 3.1721 | 28.11 | 2 | 105.6 | 6.4 | 166.1 | 51.4 |
| 3 0 −2 | 3.1416 | 28.39 | 2 | 36.1 | 0.7 | 35.6 | 2.3 |
| −1 2 2 | 3.1168 | 28.62 | 2 | 75.7 | 3.1 | 24.6 | 1.1 |
| 2 −3 2 | 3.0041 | 29.71 | 2 | 67.5 | 2.3 | 37.3 | 2.3 |
| 3 0 0 | 2.9227 | 30.56 | 2 | 74.1 | 2.6 | 31.7 | 1.6 |
| 1 1 2 | 2.9205 | 30.59 | 2 | 25.0 | 0.3 | 33.6 | 1.8 |
| −2 3 1 | 2.9072 | 30.73 | 2 | 61.3 | 1.8 | 26.4 | 1.1 |
| 2 2 −2 | 2.9030 | 30.78 | 2 | 85.8 | 3.5 | 23.7 | 0.9 |
| 1 1 −4 | 2.9027 | 30.78 | 2 | 113.3 | 6.0 | 45.8 | 3.3 |
| −3 2 2 | 2.8968 | 30.84 | 2 | 100.4 | 4.7 | 19.8 | 0.6 |
| 3 −1 1 | 2.8962 | 30.85 | 2 | 57.4 | 1.5 | 31.8 | 1.6 |
| −1 3 1 | 2.8079 | 31.85 | 2 | 89.5 | 3.5 | 33.9 | 1.7 |
| 2 0 2 | 2.7958 | 31.99 | 2 | 71.1 | 2.2 | 10.9 | 0.2 |
| −3 1 3 | 2.7888 | 32.07 | 2 | 64.8 | 1.8 | 15.8 | 0.4 |
| 1 0 3 | 2.7864 | 32.10 | 2 | 79.5 | 2.7 | 24.8 | 0.9 |
| 2 2 −3 | 2.7847 | 32.12 | 2 | 64.5 | 1.8 | 25.4 | 0.9 |
| 2 1 1 | 2.7798 | 32.17 | 2 | 93.4 | 3.7 | 32.5 | 1.5 |
| 3 −3 1 | 2.7787 | 32.19 | 2 | 468.5 | 93.6 | 256.8 | 95.2 |
| 1 2 −4 | 2.7637 | 32.37 | 2 | 97.3 | 4.0 | 33.5 | 1.6 |
| 1 2 1 | 2.7551 | 32.47 | 2 | 483.8 | 97.9 | 265.3 | 100.0 |
| 1 3 −2 | 2.7532 | 32.49 | 2 | 86.7 | 3.1 | 36.5 | 1.9 |
| 3 1 −2 | 2.7451 | 32.59 | 2 | 54.8 | 1.2 | 36.0 | 1.8 |
| 1 0 −4 | 2.7388 | 32.67 | 2 | 62.3 | 1.6 | 30.2 | 1.3 |
| 2 1 −4 | 2.7334 | 32.74 | 2 | 493.2 | 100.0 | 264.8 | 98.1 |
| 2 0 −4 | 2.7148 | 32.97 | 2 | 80.7 | 2.6 | 19.2 | 0.5 |
| 1 3 −3 | 2.6616 | 33.65 | 2 | 62.6 | 1.5 | 24.5 | 0.8 |
| 2 −1 3 | 2.5605 | 35.02 | 2 | 68.7 | 1.7 | 12.0 | 0.2 |
| 1 −4 2 | 2.5595 | 35.03 | 2 | 92.9 | 3.1 | 25.0 | 0.8 |
| −4 1 1 | 2.5503 | 35.16 | 2 | 87.4 | 2.7 | 23.8 | 0.7 |
| 3 0 1 | 2.5451 | 35.23 | 2 | 86.6 | 2.6 | 14.9 | 0.3 |
| 2 2 0 | 2.5242 | 35.54 | 2 | 79.9 | 2.2 | 15.2 | 0.3 |
| 4 −2 0 | 2.5037 | 35.84 | 2 | 76.9 | 2.0 | 9.2 | 0.1 |
| −2 3 2 | 2.4995 | 35.90 | 2 | 75.1 | 1.9 | 23.5 | 0.7 |
| 3 0 −4 | 2.4689 | 36.36 | 2 | 89.0 | 2.6 | 15.3 | 0.3 |
| 2 −4 0 | 2.4644 | 36.43 | 2 | 118.7 | 4.6 | 31.5 | 1.1 |
| 3 −1 2 | 2.4549 | 36.57 | 2 | 100.6 | 3.3 | 21.0 | 0.5 |
| −4 2 2 | 2.4521 | 36.62 | 2 | 77.5 | 1.9 | 40.0 | 1.8 |
| 1 −1 4 | 2.4513 | 36.63 | 2 | 53.2 | 0.9 | 47.2 | 2.5 |
| 1 −3 4 | 2.4500 | 36.65 | 2 | 108.9 | 3.8 | 40.1 | 1.8 |
| −3 3 2 | 2.4369 | 36.85 | 2 | 91.6 | 2.7 | 27.2 | 0.8 |
| 3 1 0 | 2.4334 | 36.91 | 2 | 83.7 | 2.2 | 19.6 | 0.4 |
| 4 0 −2 | 2.3970 | 37.49 | 2 | 109.1 | 3.6 | 34.8 | 1.3 |
| −1 1 4 | 2.3917 | 37.58 | 2 | 47.6 | 0.7 | 37.7 | 1.5 |
| 3 1 −4 | 2.3904 | 37.60 | 2 | 101.4 | 3.1 | 24.4 | 0.6 |
| 4 −3 0 | 2.3868 | 37.66 | 2 | 101.9 | 3.1 | 33.1 | 1.2 |
| 1 −4 0 | 2.3782 | 37.80 | 2 | 83.1 | 2.1 | 25.6 | 0.7 |
| 4 0 −1 | 2.3487 | 38.29 | 2 | 90.7 | 2.4 | 22.9 | 0.6 |
| 3 2 −2 | 2.2884 | 39.34 | 2 | 65.3 | 1.2 | 46.9 | 2.2 |
| 2 3 −3 | 2.2877 | 39.35 | 2 | 113.1 | 3.5 | 47.3 | 2.2 |
| 4 −3 1 | 2.2860 | 39.38 | 2 | 94.2 | 2.4 | 26.2 | 0.7 |
| −2 4 1 | 2.2530 | 39.98 | 2 | 90.5 | 2.2 | 40.3 | 1.6 |
| 3 −3 3 | 2.2266 | 40.48 | 2 | 75.6 | 1.5 | 21.9 | 0.5 |
| −4 3 2 | 2.2209 | 40.59 | 2 | 95.1 | 2.3 | 25.9 | 0.6 |
| 3 −2 3 | 2.2165 | 40.67 | 2 | 98.1 | 2.5 | 30.7 | 0.9 |
| 3 0 2 | 2.1754 | 41.48 | 2 | 77.6 | 1.5 | 23.8 | 0.5 |
| 3 1 1 | 2.1497 | 42.00 | 2 | 78.8 | 1.5 | 14.9 | 0.2 |
| 4 0 −4 | 2.1396 | 42.20 | 2 | 81.1 | 1.5 | 18.8 | 0.3 |
| −4 1 4 | 2.1244 | 42.52 | 2 | 101.3 | 2.4 | 34.4 | 1.0 |
| 1 −3 5 | 2.0698 | 43.70 | 2 | 94.5 | 1.9 | 24.4 | 0.5 |
| −5 2 2 | 2.0435 | 44.29 | 2 | 71.1 | 1.1 | 47.3 | 1.8 |
| 0 0 5 | 2.0192 | 44.85 | 2 | 103.9 | 2.2 | 47.6 | 1.8 |
| 3 2 0 | 2.0098 | 45.07 | 2 | 89.6 | 1.6 | 21.5 | 0.4 |
| −5 1 1 | 2.0046 | 45.20 | 2 | 89.1 | 1.6 | 29.8 | 0.7 |
| 5 −3 0 | 1.9833 | 45.71 | 2 | 107.2 | 2.3 | 37.8 | 1.1 |
| 2 −5 0 | 1.9612 | 46.25 | 2 | 414.9 | 32.9 | 253.1 | 48.2 |
| 3 −5 0 | 1.9572 | 46.35 | 2 | 91.4 | 1.6 | 37.0 | 1.0 |
| 4 −1 2 | 1.9517 | 46.49 | 2 | 340.6 | 21.9 | 227.8 | 38.7 |
| −5 2 3 | 1.9495 | 46.55 | 2 | 333.7 | 21.0 | 223.3 | 37.1 |
| 1 −4 5 | 1.9478 | 46.59 | 2 | 393.5 | 29.1 | 240.4 | 42.9 |
| −1 1 5 | 1.9456 | 46.65 | 2 | 400.9 | 30.1 | 246.9 | 45.2 |
| 3 3 −3 | 1.9353 | 46.91 | 2 | 345.3 | 22.1 | 230.6 | 39.0 |
| 3 −4 4 | 1.8830 | 48.29 | 2 | 103.2 | 1.8 | 46.8 | 1.5 |
| 0 5 −4 | 1.8616 | 48.88 | 2 | 97.6 | 1.6 | 27.1 | 0.5 |
| 2 −2 5 | 1.8590 | 48.96 | 2 | 72.0 | 0.9 | 58.5 | 2.3 |
| 2 −4 5 | 1.8341 | 49.67 | 2 | 96.9 | 1.5 | 48.9 | 1.6 |
| −4 4 3 | 1.7697 | 51.61 | 2 | 49.0 | 0.4 | 50.1 | 1.6 |
| −5 5 1 | 1.6752 | 54.75 | 2 | 57.7 | 0.4 | 132.5 | 10.0 |
| 3 −6 3 | 1.6728 | 54.84 | 2 | 16.9 | 0.0 | 116.6 | 7.7 |
| 4 −4 4 | 1.6700 | 54.94 | 2 | 61.2 | 0.5 | 133.7 | 10.1 |
| 6 −3 0 | 1.6691 | 54.97 | 2 | 48.0 | 0.3 | 130.2 | 9.6 |
| −1 4 3 | 1.6662 | 55.07 | 2 | 33.6 | 0.1 | 119.5 | 8.0 |
| 2 1 4 | 1.6616 | 55.24 | 2 | 77.9 | 0.8 | 141.2 | 11.2 |
| 1 5 −1 | 1.6611 | 55.26 | 2 | 51.2 | 0.3 | 134.2 | 10.1 |
| 4 2 0 | 1.6570 | 55.40 | 2 | 53.5 | 0.4 | 136.6 | 10.4 |
| −4 1 6 | 1.6554 | 55.46 | 2 | 60.6 | 0.5 | 130.3 | 9.5 |
| 1 2 −7 | 1.6532 | 55.54 | 2 | 27.7 | 0.1 | 112.1 | 7.0 |
| 2 4 −6 | 1.6499 | 55.66 | 2 | 46.0 | 0.3 | 124.1 | 8.5 |
| 5 1 −5 | 1.6492 | 55.69 | 2 | 51.5 | 0.3 | 131.1 | 9.5 |
| 1 −6 4 | 1.6476 | 55.75 | 2 | 109.3 | 1.5 | 60.8 | 2.0 |
| −4 4 4 | 1.5968 | 57.68 | 2 | 294.6 | 10.0 | 211.8 | 23.5 |
| 2 −2 6 | 1.5907 | 57.93 | 2 | 275.5 | 8.7 | 201.0 | 21.0 |
| 0 6 −4 | 1.5902 | 57.95 | 2 | 314.3 | 11.3 | 219.1 | 24.9 |
| 6 0 −2 | 1.5860 | 58.11 | 2 | 301.1 | 10.3 | 218.7 | 24.8 |
| 4 −4 5 | 1.5030 | 61.66 | 2 | 72.1 | 0.5 | 59.6 | 1.7 |
| 4 2 −7 | 1.4986 | 61.86 | 2 | 66.1 | 0.4 | 64.8 | 2.0 |
| 6 −6 2 | 1.3893 | 67.34 | 2 | 231.8 | 4.4 | 188.7 | 14.8 |
| 0 3 5 | 1.3875 | 67.44 | 2 | 59.6 | 0.3 | 60.9 | 1.5 |
| −7 5 1 | 1.3838 | 67.65 | 2 | 82.4 | 0.6 | 61.6 | 1.6 |
| 3 0 −8 | 1.3801 | 67.85 | 2 | 54.3 | 0.2 | 62.8 | 1.6 |
| 2 4 2 | 1.3776 | 68.00 | 2 | 231.3 | 4.3 | 194.7 | 15.6 |
| 4 2 −8 | 1.3667 | 68.61 | 2 | 227.9 | 4.1 | 183.2 | 13.6 |

### Limits

As a test, six supercells were drawn from the harmonic phonons' own distribution of displacements, with zero-point motion. This is the rms force that the harmonic constants miss in them, as a share of the whole, at the first of 100, 300 and 600 K where it passes 40%. A large share need not shift an element's mean frequency much.

| T (K) | All atoms of S4220 | Li | Na | Cl | Cu | Ag |
| --- | --- | --- | --- | --- | --- | --- |
| 100 | 42% | 72% | 26% | 41% | 36% | 31% |

Texture, absorption, anomalous scattering and diffuse scattering are left out. In S4220 42% of the rms force at 100 K isn't harmonic, so its values at that temperature and above are rough. No separate long-range electric term is added to the phonons, so the splitting of longitudinal from transverse optical modes is missing at Γ and rough near it.

## Local structure and the atoms' vibrations of polymorph S4220

The phonons here are calculated in the learned interatomic potential that was used for the structure search.

Total scattering and X-ray absorption fine structure see distances between atoms, blurred by vibration. Neighbours tend to move together, so the blur is less than their separate motions would give. For two atoms joined by the unit vector d, the mean square relative displacement is σ² = d·U₁·d + d·U₂·d − 2⟨(d·u₁)(d·u₂)⟩, where U is an atom's own mean square displacement and the last term is summed over all the phonons with their phases.

### Polymorph S4220

The phonons are the learned potential's, from a supercell of 288 atoms and a mesh of 8×8×6 wave vectors. Distances are those of its static structure, with no thermal expansion.

#### Near contacts

Each row is a set of contacts that symmetry makes equal, in the first shell of its two elements. Two elements are listed if their shortest distance is within 1.25 times the larger of their nearest-neighbour distances. A shell ends at the widest gap in their distances that begins within 1.35 times the shortest. σ² is in Å². The last column is the share of the two atoms' separate motion at 300 K that their moving together removes.

| Pair | Length (Å) | In the primitive cell | σ² at 20 K | σ² at 100 K | σ² at 200 K | σ² at 300 K | σ² at 450 K | σ² at 600 K | Correlation |
| --- | --- | --- | --- | --- | --- | --- | --- | --- | --- |
| Li–Cl | 2.412 | 1 | 0.0111 | 0.0122 | 0.0164 | 0.0220 | 0.0311 | 0.0406 | 70% |
| Li–Cl | 2.468 | 1 | 0.0135 | 0.0158 | 0.0231 | 0.0320 | 0.0461 | 0.0605 | 52% |
| Li–Cl | 2.472 | 1 | 0.0144 | 0.0191 | 0.0296 | 0.0417 | 0.0607 | 0.0801 | 59% |
| Li–Cl | 2.476 | 1 | 0.0120 | 0.0139 | 0.0196 | 0.0267 | 0.0382 | 0.0500 | 43% |
| Li–Cl | 2.490 | 1 | 0.0140 | 0.0171 | 0.0256 | 0.0357 | 0.0517 | 0.0681 | 54% |
| Li–Cl | 2.516 | 1 | 0.0134 | 0.0160 | 0.0235 | 0.0326 | 0.0470 | 0.0617 | 44% |
| Li–Cl | 2.520 | 1 | 0.0139 | 0.0162 | 0.0237 | 0.0328 | 0.0474 | 0.0622 | 42% |
| Li–Cl | 2.531 | 1 | 0.0142 | 0.0168 | 0.0249 | 0.0347 | 0.0501 | 0.0659 | 38% |
| Li–Cl | 2.546 | 1 | 0.0153 | 0.0188 | 0.0287 | 0.0402 | 0.0585 | 0.0771 | 35% |
| Li–Cl | 2.562 | 1 | 0.0138 | 0.0169 | 0.0253 | 0.0353 | 0.0510 | 0.0671 | 32% |
| Li–Cl | 2.567 | 1 | 0.0169 | 0.0229 | 0.0370 | 0.0527 | 0.0772 | 0.1020 | 22% |
| Li–Cl | 2.568 | 1 | 0.0152 | 0.0188 | 0.0288 | 0.0404 | 0.0587 | 0.0774 | 28% |
| Li–Cl | 2.587 | 1 | 0.0165 | 0.0208 | 0.0326 | 0.0462 | 0.0674 | 0.0890 | 26% |
| Li–Cl | 2.591 | 1 | 0.0150 | 0.0186 | 0.0284 | 0.0398 | 0.0579 | 0.0763 | 21% |
| Li–Cl | 2.598 | 1 | 0.0189 | 0.0277 | 0.0462 | 0.0665 | 0.0978 | 0.1296 | 28% |
| Li–Cl | 2.601 | 1 | 0.0148 | 0.0200 | 0.0313 | 0.0443 | 0.0646 | 0.0852 | 26% |
| Li–Cl | 2.601 | 1 | 0.0160 | 0.0207 | 0.0325 | 0.0460 | 0.0671 | 0.0885 | 21% |
| Li–Cl | 2.602 | 1 | 0.0150 | 0.0183 | 0.0277 | 0.0389 | 0.0564 | 0.0743 | 32% |
| Li–Cl | 2.649 | 1 | 0.0294 | 0.0652 | 0.1210 | 0.1787 | 0.2661 | 0.3539 | 6% |
| Li–Cl | 2.660 | 1 | 0.0171 | 0.0229 | 0.0367 | 0.0523 | 0.0766 | 0.1012 | 22% |
| Li–Cl | 2.715 | 1 | 0.0176 | 0.0258 | 0.0426 | 0.0611 | 0.0898 | 0.1188 | 12% |
| Li–Cl | 2.725 | 1 | 0.0168 | 0.0236 | 0.0384 | 0.0549 | 0.0805 | 0.1064 | 2% |
| Li–Cl | 2.780 | 1 | 0.0200 | 0.0302 | 0.0511 | 0.0739 | 0.1090 | 0.1444 | −4% |
| Li–Cl | 2.803 | 1 | 0.0199 | 0.0328 | 0.0566 | 0.0821 | 0.1213 | 0.1609 | −10% |
| Li–Cl | 2.819 | 1 | 0.0228 | 0.0432 | 0.0775 | 0.1134 | 0.1683 | 0.2234 | −22% |
| Li–Cl | 2.854 | 1 | 0.0346 | 0.0958 | 0.1825 | 0.2710 | 0.4045 | 0.5385 | −54% |
| Li–Cl | 2.862 | 1 | 0.0199 | 0.0374 | 0.0663 | 0.0967 | 0.1432 | 0.1901 | −23% |
| Li–Cl | 2.875 | 1 | 0.0528 | 0.1599 | 0.3101 | 0.4623 | 0.6915 | 0.9211 | −65% |
| Li–Cl | 2.922 | 1 | 0.0250 | 0.0477 | 0.0861 | 0.1263 | 0.1876 | 0.2492 | −26% |
| Li–Cu | 2.904 | 1 | 0.0126 | 0.0159 | 0.0240 | 0.0336 | 0.0486 | 0.0640 | 53% |
| Li–Cu | 3.092 | 1 | 0.0150 | 0.0217 | 0.0353 | 0.0505 | 0.0740 | 0.0978 | 48% |
| Li–Cu | 3.096 | 1 | 0.0139 | 0.0197 | 0.0315 | 0.0447 | 0.0653 | 0.0862 | 47% |
| Na–Cl | 2.625 | 1 | 0.0053 | 0.0059 | 0.0083 | 0.0113 | 0.0161 | 0.0211 | 66% |
| Na–Cl | 2.671 | 1 | 0.0059 | 0.0068 | 0.0100 | 0.0138 | 0.0199 | 0.0262 | 68% |
| Na–Cl | 2.678 | 1 | 0.0060 | 0.0069 | 0.0101 | 0.0140 | 0.0203 | 0.0266 | 64% |
| Na–Cl | 2.696 | 1 | 0.0062 | 0.0073 | 0.0108 | 0.0151 | 0.0219 | 0.0288 | 65% |
| Na–Cl | 2.707 | 1 | 0.0063 | 0.0075 | 0.0113 | 0.0158 | 0.0229 | 0.0301 | 58% |
| Na–Cl | 2.711 | 1 | 0.0063 | 0.0075 | 0.0113 | 0.0157 | 0.0228 | 0.0301 | 59% |
| Na–Cl | 2.711 | 1 | 0.0061 | 0.0074 | 0.0112 | 0.0157 | 0.0228 | 0.0300 | 56% |
| Na–Cl | 2.712 | 1 | 0.0063 | 0.0074 | 0.0111 | 0.0156 | 0.0225 | 0.0297 | 58% |
| Na–Cl | 2.714 | 1 | 0.0063 | 0.0076 | 0.0115 | 0.0160 | 0.0233 | 0.0307 | 61% |
| Na–Cl | 2.715 | 1 | 0.0062 | 0.0075 | 0.0113 | 0.0157 | 0.0228 | 0.0301 | 57% |
| Na–Cl | 2.715 | 1 | 0.0062 | 0.0074 | 0.0111 | 0.0155 | 0.0225 | 0.0296 | 56% |
| Na–Cl | 2.717 | 1 | 0.0066 | 0.0081 | 0.0125 | 0.0175 | 0.0255 | 0.0337 | 62% |
| Na–Cl | 2.720 | 1 | 0.0063 | 0.0075 | 0.0113 | 0.0158 | 0.0230 | 0.0303 | 57% |
| Na–Cl | 2.722 | 1 | 0.0063 | 0.0076 | 0.0115 | 0.0161 | 0.0234 | 0.0308 | 59% |
| Na–Cl | 2.728 | 1 | 0.0062 | 0.0076 | 0.0116 | 0.0163 | 0.0236 | 0.0311 | 59% |
| Na–Cl | 2.733 | 1 | 0.0065 | 0.0079 | 0.0120 | 0.0168 | 0.0244 | 0.0322 | 54% |
| Na–Cl | 2.733 | 1 | 0.0066 | 0.0083 | 0.0129 | 0.0181 | 0.0264 | 0.0349 | 57% |
| Na–Cl | 2.734 | 1 | 0.0065 | 0.0079 | 0.0120 | 0.0169 | 0.0246 | 0.0324 | 56% |
| Na–Cl | 2.735 | 1 | 0.0066 | 0.0080 | 0.0123 | 0.0173 | 0.0251 | 0.0331 | 56% |
| Na–Cl | 2.737 | 1 | 0.0067 | 0.0082 | 0.0126 | 0.0177 | 0.0257 | 0.0340 | 59% |
| Na–Cl | 2.737 | 1 | 0.0066 | 0.0081 | 0.0125 | 0.0176 | 0.0256 | 0.0338 | 56% |
| Na–Cl | 2.738 | 1 | 0.0066 | 0.0081 | 0.0125 | 0.0175 | 0.0255 | 0.0337 | 58% |
| Na–Cl | 2.740 | 1 | 0.0065 | 0.0078 | 0.0119 | 0.0168 | 0.0244 | 0.0321 | 54% |
| Na–Cl | 2.741 | 1 | 0.0064 | 0.0078 | 0.0119 | 0.0167 | 0.0242 | 0.0319 | 51% |
| Na–Cl | 2.743 | 1 | 0.0065 | 0.0078 | 0.0119 | 0.0167 | 0.0243 | 0.0320 | 52% |
| Na–Cl | 2.744 | 1 | 0.0068 | 0.0083 | 0.0128 | 0.0180 | 0.0262 | 0.0345 | 55% |
| Na–Cl | 2.747 | 1 | 0.0065 | 0.0079 | 0.0121 | 0.0170 | 0.0246 | 0.0325 | 52% |
| Na–Cl | 2.748 | 1 | 0.0068 | 0.0086 | 0.0135 | 0.0191 | 0.0278 | 0.0368 | 57% |
| Na–Cl | 2.748 | 1 | 0.0067 | 0.0084 | 0.0129 | 0.0183 | 0.0266 | 0.0351 | 54% |
| Na–Cl | 2.750 | 1 | 0.0067 | 0.0084 | 0.0130 | 0.0183 | 0.0267 | 0.0352 | 53% |
| Na–Cl | 2.751 | 1 | 0.0067 | 0.0083 | 0.0128 | 0.0180 | 0.0263 | 0.0346 | 51% |
| Na–Cl | 2.751 | 1 | 0.0071 | 0.0092 | 0.0145 | 0.0206 | 0.0302 | 0.0399 | 61% |
| Na–Cl | 2.752 | 1 | 0.0067 | 0.0082 | 0.0126 | 0.0178 | 0.0259 | 0.0341 | 52% |
| Na–Cl | 2.752 | 1 | 0.0068 | 0.0085 | 0.0133 | 0.0188 | 0.0274 | 0.0361 | 54% |
| Na–Cl | 2.753 | 1 | 0.0070 | 0.0087 | 0.0137 | 0.0193 | 0.0282 | 0.0373 | 57% |
| Na–Cl | 2.757 | 1 | 0.0071 | 0.0094 | 0.0150 | 0.0214 | 0.0313 | 0.0413 | 59% |
| Na–Cl | 2.758 | 1 | 0.0066 | 0.0081 | 0.0125 | 0.0176 | 0.0256 | 0.0338 | 51% |
| Na–Cl | 2.758 | 1 | 0.0067 | 0.0085 | 0.0132 | 0.0187 | 0.0272 | 0.0359 | 50% |
| Na–Cl | 2.761 | 1 | 0.0069 | 0.0090 | 0.0143 | 0.0203 | 0.0296 | 0.0391 | 57% |
| Na–Cl | 2.762 | 1 | 0.0071 | 0.0088 | 0.0138 | 0.0195 | 0.0285 | 0.0376 | 51% |
| Na–Cl | 2.764 | 1 | 0.0069 | 0.0089 | 0.0141 | 0.0199 | 0.0291 | 0.0385 | 54% |
| Na–Cl | 2.765 | 1 | 0.0070 | 0.0088 | 0.0138 | 0.0195 | 0.0285 | 0.0376 | 52% |
| Na–Cl | 2.768 | 1 | 0.0071 | 0.0090 | 0.0141 | 0.0200 | 0.0292 | 0.0386 | 50% |
| Na–Cl | 2.769 | 1 | 0.0071 | 0.0089 | 0.0139 | 0.0197 | 0.0288 | 0.0380 | 52% |
| Na–Cl | 2.771 | 1 | 0.0072 | 0.0090 | 0.0142 | 0.0201 | 0.0293 | 0.0388 | 52% |
| Na–Cl | 2.771 | 1 | 0.0073 | 0.0092 | 0.0145 | 0.0206 | 0.0300 | 0.0397 | 51% |
| Na–Cl | 2.772 | 1 | 0.0069 | 0.0088 | 0.0139 | 0.0196 | 0.0287 | 0.0379 | 49% |
| Na–Cl | 2.773 | 1 | 0.0070 | 0.0089 | 0.0141 | 0.0200 | 0.0292 | 0.0385 | 53% |
| Na–Cl | 2.773 | 1 | 0.0067 | 0.0084 | 0.0131 | 0.0185 | 0.0270 | 0.0356 | 50% |
| Na–Cl | 2.774 | 1 | 0.0071 | 0.0090 | 0.0142 | 0.0201 | 0.0293 | 0.0387 | 51% |
| Na–Cl | 2.780 | 1 | 0.0077 | 0.0098 | 0.0157 | 0.0223 | 0.0327 | 0.0433 | 52% |
| Na–Cl | 2.784 | 1 | 0.0072 | 0.0090 | 0.0141 | 0.0200 | 0.0292 | 0.0385 | 49% |
| Na–Cl | 2.785 | 1 | 0.0078 | 0.0103 | 0.0167 | 0.0239 | 0.0350 | 0.0463 | 61% |
| Na–Cl | 2.788 | 1 | 0.0074 | 0.0096 | 0.0154 | 0.0219 | 0.0321 | 0.0424 | 53% |
| Na–Cl | 2.789 | 1 | 0.0069 | 0.0090 | 0.0143 | 0.0203 | 0.0297 | 0.0392 | 54% |
| Na–Cl | 2.791 | 1 | 0.0069 | 0.0091 | 0.0146 | 0.0207 | 0.0303 | 0.0400 | 53% |
| Na–Cl | 2.795 | 1 | 0.0080 | 0.0106 | 0.0173 | 0.0247 | 0.0363 | 0.0480 | 60% |
| Na–Cl | 2.796 | 1 | 0.0074 | 0.0096 | 0.0154 | 0.0220 | 0.0321 | 0.0425 | 52% |
| Na–Cl | 2.796 | 1 | 0.0072 | 0.0093 | 0.0147 | 0.0209 | 0.0306 | 0.0405 | 49% |
| Na–Cl | 2.801 | 1 | 0.0083 | 0.0118 | 0.0196 | 0.0283 | 0.0417 | 0.0552 | 54% |
| Na–Cl | 2.804 | 1 | 0.0076 | 0.0099 | 0.0158 | 0.0226 | 0.0330 | 0.0437 | 47% |
| Na–Cl | 2.810 | 1 | 0.0074 | 0.0098 | 0.0157 | 0.0224 | 0.0328 | 0.0434 | 46% |
| Na–Cl | 2.811 | 1 | 0.0076 | 0.0098 | 0.0157 | 0.0223 | 0.0327 | 0.0432 | 45% |
| Na–Cl | 2.812 | 1 | 0.0077 | 0.0100 | 0.0161 | 0.0229 | 0.0336 | 0.0444 | 47% |
| Na–Cl | 2.812 | 1 | 0.0078 | 0.0102 | 0.0166 | 0.0237 | 0.0348 | 0.0460 | 45% |
| Na–Cl | 2.815 | 1 | 0.0077 | 0.0101 | 0.0162 | 0.0232 | 0.0340 | 0.0449 | 45% |
| Na–Cl | 2.820 | 1 | 0.0079 | 0.0105 | 0.0171 | 0.0245 | 0.0360 | 0.0476 | 45% |
| Na–Cl | 2.823 | 1 | 0.0076 | 0.0100 | 0.0160 | 0.0229 | 0.0336 | 0.0444 | 43% |
| Na–Cl | 2.825 | 1 | 0.0082 | 0.0114 | 0.0189 | 0.0272 | 0.0401 | 0.0530 | 46% |
| Na–Cl | 2.826 | 1 | 0.0081 | 0.0107 | 0.0175 | 0.0250 | 0.0368 | 0.0486 | 46% |
| Na–Cl | 2.832 | 1 | 0.0079 | 0.0107 | 0.0174 | 0.0250 | 0.0366 | 0.0485 | 44% |
| Na–Cl | 2.838 | 1 | 0.0082 | 0.0112 | 0.0185 | 0.0266 | 0.0391 | 0.0518 | 44% |
| Na–Cl | 2.838 | 1 | 0.0082 | 0.0112 | 0.0184 | 0.0265 | 0.0389 | 0.0515 | 44% |
| Na–Cl | 2.839 | 1 | 0.0080 | 0.0112 | 0.0184 | 0.0265 | 0.0389 | 0.0516 | 47% |
| Na–Cl | 2.840 | 1 | 0.0082 | 0.0109 | 0.0179 | 0.0257 | 0.0377 | 0.0499 | 43% |
| Na–Cl | 2.852 | 1 | 0.0084 | 0.0119 | 0.0199 | 0.0286 | 0.0421 | 0.0558 | 46% |
| Na–Cl | 2.909 | 1 | 0.0090 | 0.0129 | 0.0217 | 0.0314 | 0.0464 | 0.0614 | 30% |
| Na–Cl | 2.939 | 1 | 0.0098 | 0.0155 | 0.0270 | 0.0393 | 0.0582 | 0.0772 | 35% |
| Na–Cu | 3.126 | 1 | 0.0066 | 0.0101 | 0.0172 | 0.0248 | 0.0366 | 0.0484 | 43% |
| Cu–Cl | 2.200 | 1 | 0.0026 | 0.0028 | 0.0037 | 0.0048 | 0.0068 | 0.0088 | 88% |
| Cu–Cl | 2.234 | 1 | 0.0030 | 0.0036 | 0.0051 | 0.0070 | 0.0101 | 0.0132 | 87% |
| Cu–Cl | 2.243 | 1 | 0.0030 | 0.0034 | 0.0048 | 0.0065 | 0.0092 | 0.0121 | 90% |
| Cu–Cl | 2.258 | 1 | 0.0032 | 0.0042 | 0.0062 | 0.0086 | 0.0124 | 0.0163 | 86% |
| Cu–Cl | 2.274 | 1 | 0.0033 | 0.0042 | 0.0063 | 0.0087 | 0.0126 | 0.0165 | 84% |
| Cu–Cl | 2.284 | 1 | 0.0035 | 0.0045 | 0.0068 | 0.0095 | 0.0138 | 0.0181 | 81% |
| Cu–Cl | 2.299 | 1 | 0.0038 | 0.0049 | 0.0077 | 0.0108 | 0.0158 | 0.0208 | 79% |
| Cu–Cl | 2.332 | 1 | 0.0040 | 0.0057 | 0.0092 | 0.0132 | 0.0193 | 0.0255 | 83% |
| Cu–Cl | 2.380 | 1 | 0.0045 | 0.0059 | 0.0094 | 0.0134 | 0.0196 | 0.0258 | 79% |
| Cu–Cl | 2.443 | 1 | 0.0062 | 0.0110 | 0.0195 | 0.0286 | 0.0424 | 0.0563 | 59% |
| Cu–Cl | 2.498 | 1 | 0.0095 | 0.0230 | 0.0436 | 0.0647 | 0.0965 | 0.1284 | 5% |
| Cu–Cl | 2.519 | 1 | 0.0088 | 0.0205 | 0.0385 | 0.0571 | 0.0852 | 0.1133 | 40% |
| Cu–Cl | 2.566 | 1 | 0.0079 | 0.0163 | 0.0302 | 0.0445 | 0.0663 | 0.0881 | 32% |
| Cu–Cl | 2.691 | 1 | 0.0122 | 0.0336 | 0.0648 | 0.0964 | 0.1442 | 0.1920 | −1% |
| Ag–Cl | 2.609 | 1 | 0.0038 | 0.0052 | 0.0085 | 0.0121 | 0.0178 | 0.0235 | 73% |
| Ag–Cl | 2.620 | 1 | 0.0039 | 0.0055 | 0.0090 | 0.0128 | 0.0188 | 0.0249 | 74% |
| Ag–Cl | 2.666 | 1 | 0.0046 | 0.0067 | 0.0113 | 0.0163 | 0.0240 | 0.0319 | 74% |
| Ag–Cl | 2.689 | 1 | 0.0044 | 0.0067 | 0.0114 | 0.0164 | 0.0242 | 0.0321 | 63% |
| Ag–Cl | 2.692 | 1 | 0.0050 | 0.0077 | 0.0134 | 0.0195 | 0.0288 | 0.0383 | 69% |
| Ag–Cl | 2.714 | 1 | 0.0051 | 0.0084 | 0.0148 | 0.0215 | 0.0319 | 0.0423 | 60% |
| Ag–Cl | 2.810 | 1 | 0.0061 | 0.0124 | 0.0227 | 0.0335 | 0.0498 | 0.0662 | 37% |
| Ag–Cl | 2.823 | 1 | 0.0054 | 0.0096 | 0.0172 | 0.0252 | 0.0374 | 0.0497 | 45% |
| Ag–Cl | 2.859 | 1 | 0.0075 | 0.0163 | 0.0305 | 0.0451 | 0.0673 | 0.0895 | 21% |
| Ag–Cl | 2.935 | 1 | 0.0070 | 0.0153 | 0.0284 | 0.0420 | 0.0626 | 0.0833 | 26% |
| Ag–Cl | 2.972 | 1 | 0.0071 | 0.0155 | 0.0288 | 0.0426 | 0.0635 | 0.0845 | 18% |
| Ag–Cl | 3.186 | 1 | 0.0087 | 0.0215 | 0.0409 | 0.0607 | 0.0907 | 0.1207 | 4% |
| Cu–Cu | 2.712 | 1 | 0.0061 | 0.0114 | 0.0209 | 0.0309 | 0.0460 | 0.0612 | 65% |
| Cu–Cu | 3.579 | 1 | 0.0101 | 0.0280 | 0.0541 | 0.0806 | 0.1206 | 0.1606 | 29% |
| Cu–Ag | 2.815 | 1 | 0.0052 | 0.0108 | 0.0201 | 0.0298 | 0.0444 | 0.0591 | 60% |
| Cu–Ag | 3.123 | 1 | 0.0074 | 0.0199 | 0.0384 | 0.0572 | 0.0855 | 0.1139 | 24% |

Where a shell is narrow, a measurement sees its thermal σ² and the static variance of its lengths added together. By kind, and split at any gap of over 0.2 Å, these are:

| Pair | Contacts in the primitive cell | Mean length (Å) | Static variance (Å²) | Thermal σ² at 20 K (Å²) | At 300 K | Range of lengths (Å) | Range of σ² at 300 K |
| --- | --- | --- | --- | --- | --- | --- | --- |
| Li–Cl | 29 | 2.634 | 0.0192 | 0.0186 | 0.0787 | 2.412 to 2.922 | 0.0220 to 0.4623 |
| Li–Cu | 3 | 3.031 | 0.0080 | 0.0138 | 0.0429 | 2.904 to 3.096 | 0.0336 to 0.0505 |
| Na–Cl | 78 | 2.767 | 0.0025 | 0.0071 | 0.0202 | 2.625 to 2.939 | 0.0113 to 0.0393 |
| Na–Cu | 1 | 3.126 | 0.0000 | 0.0066 | 0.0248 | 3.126 to 3.126 | 0.0248 to 0.0248 |
| Cu–Cl | 14 | 2.373 | 0.0203 | 0.0054 | 0.0267 | 2.200 to 2.691 | 0.0048 to 0.0964 |
| Ag–Cl from 2.61 Å | 11 | 2.763 | 0.0141 | 0.0054 | 0.0261 | 2.609 to 2.972 | 0.0121 to 0.0451 |
| Ag–Cl from 3.19 Å | 1 | 3.186 | 0.0000 | 0.0087 | 0.0607 | 3.186 to 3.186 | 0.0607 to 0.0607 |
| Cu–Cu from 2.71 Å | 1 | 2.712 | 0.0000 | 0.0061 | 0.0309 | 2.712 to 2.712 | 0.0309 to 0.0309 |
| Cu–Cu from 3.58 Å | 1 | 3.579 | 0.0000 | 0.0101 | 0.0806 | 3.579 to 3.579 | 0.0806 to 0.0806 |
| Cu–Ag from 2.81 Å | 1 | 2.815 | 0.0000 | 0.0052 | 0.0298 | 2.815 to 2.815 | 0.0298 to 0.0298 |
| Cu–Ag from 3.12 Å | 1 | 3.123 | 0.0000 | 0.0074 | 0.0572 | 3.123 to 3.123 | 0.0572 to 0.0572 |

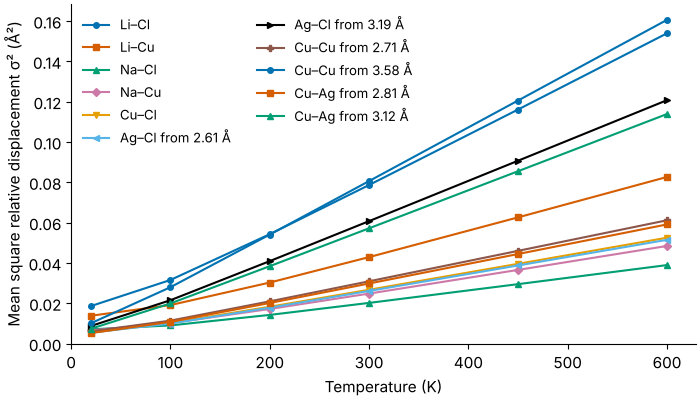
The mean σ² of each kind of near contact in S4220. A stiff bond has a small value that rises slowly.

#### Pair distribution

Every pair within 13.5 Å adds a Gaussian of variance σ² at its distance. With ρᵢⱼ(r) the pairs of two elements per Å and per atom, each counted from both of its atoms, ρ the atoms per Å³ and w an element's weight, G(r) = Σ wᵢ·wⱼ·ρᵢⱼ(r)/(⟨w⟩²·r) − 4πr·ρ. Here ρ = 1/20.468. For X-rays w is taken as the atomic number, and for neutrons it is the natural element's scattering length in pymatgen's table. That length is negative for Li, whose pairs with the other elements give negative peaks. At 300 K, in 1/Å²:

| r (Å) | X-rays | neutrons |
| --- | --- | --- |
| 1.20 | −0.74 | −0.74 |
| 1.30 | −0.80 | −0.80 |
| 1.40 | −0.86 | −0.86 |
| 1.50 | −0.92 | −0.92 |
| 1.60 | −0.98 | −0.98 |
| 1.70 | −1.04 | −1.05 |
| 1.80 | −1.10 | −1.11 |
| 1.90 | −1.15 | −1.17 |
| 2.00 | −1.17 | −1.20 |
| 2.10 | −0.91 | −0.99 |
| 2.20 | −0.15 | −0.36 |
| 2.30 | −0.02 | −0.38 |
| 2.40 | −0.30 | −0.83 |
| 2.50 | 0.15 | −0.62 |
| 2.60 | 1.38 | 0.43 |
| 2.70 | 2.30 | 1.41 |
| 2.80 | 1.97 | 1.26 |
| 2.90 | 0.80 | 0.20 |
| 3.00 | −0.28 | −0.80 |
| 3.10 | −0.89 | −1.32 |
| 3.20 | −1.15 | −1.47 |
| 3.30 | −1.14 | −1.32 |
| 3.40 | −0.85 | −0.78 |
| 3.50 | −0.22 | 0.25 |
| 3.60 | 0.66 | 1.63 |
| 3.70 | 1.55 | 2.97 |
| 3.80 | 2.11 | 3.77 |
| 3.90 | 2.11 | 3.70 |
| 4.00 | 1.54 | 2.76 |
| 4.10 | 0.66 | 1.37 |
| 4.20 | −0.17 | 0.09 |
| 4.30 | −0.72 | −0.77 |
| 4.40 | −0.94 | −1.16 |
| 4.50 | −0.87 | −1.20 |
| 4.60 | −0.66 | −1.08 |
| 4.70 | −0.46 | −0.95 |
| 4.80 | −0.41 | −0.93 |
| 4.90 | −0.56 | −1.08 |
| 5.00 | −0.83 | −1.32 |
| 5.10 | −1.08 | −1.52 |
| 5.20 | −1.19 | −1.53 |
| 5.30 | −1.13 | −1.27 |
| 5.40 | −0.97 | −0.86 |
| 5.50 | −0.85 | −0.62 |
| 5.60 | −0.78 | −0.69 |
| 5.70 | −0.59 | −0.83 |
| 5.80 | −0.10 | −0.72 |
| 5.90 | 0.69 | −0.23 |
| 6.00 | 1.55 | 0.47 |
| 6.10 | 2.15 | 1.09 |
| 6.20 | 2.28 | 1.43 |
| 6.30 | 2.05 | 1.61 |
| 6.40 | 1.77 | 1.89 |
| 6.50 | 1.61 | 2.36 |
| 6.60 | 1.49 | 2.76 |
| 6.70 | 1.16 | 2.68 |
| 6.80 | 0.49 | 1.95 |
| 6.90 | −0.44 | 0.75 |
| 7.00 | −1.41 | −0.58 |
| 7.10 | −2.22 | −1.71 |
| 7.20 | −2.71 | −2.41 |
| 7.30 | −2.85 | −2.63 |
| 7.40 | −2.69 | −2.45 |
| 7.50 | −2.29 | −2.00 |
| 7.60 | −1.75 | −1.44 |
| 7.70 | −1.15 | −0.93 |
| 7.80 | −0.53 | −0.52 |
| 7.90 | 0.12 | −0.17 |
| 8.00 | 0.76 | 0.18 |

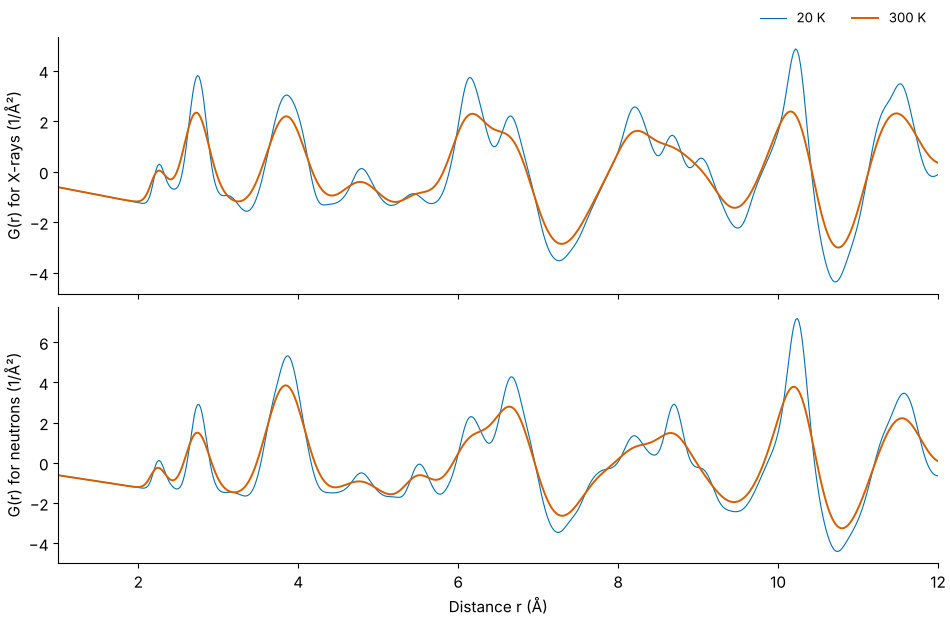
The reduced pair distribution function of S4220 at 20 and 300 K, weighted for X-rays and for neutrons. The peaks' widths come from harmonic vibration alone, with no instrument's blur.

#### Kinetic energies and isotopes

An atom's kinetic energy K is half of its share of every mode's energy, and its mean force constant is its mass times its mean square angular frequency. K exceeds the classical 3kT/2 by an amount that, when hot, goes as the force constant over the mass, so among one element's sites the stiffest draws the heavy isotopes most. Modes too soft to count elsewhere are given their classical energy here. For a nominal isotope one unit heavier than the element's mean mass m, whether or not it has one, ln β = (K/kT − 3/2)/(m + 1), to first order in the mass. For the first site below at 300 K that is (41.795/25.852 − 1.5)/(6.94 + 1) = 14.70×10⁻³. Between two phases at equilibrium the difference of their 1000 ln β is the vibrational part of the fractionation, per thousand. In the heaviest elements the nucleus's size matters more.

| Element | Atoms | Nearest neighbour (Å) | K at 20 K (meV) | K at 300 K | K at 600 K | Force constant (N/m) | 1000 ln β at 300 K | At 600 K |
| --- | --- | --- | --- | --- | --- | --- | --- | --- |
| Li | 1 | 2.546 | 17.826 | 41.795 | 79.089 | 17 | 14.70 | 3.73 |
| Li | 1 | 2.476 | 20.919 | 42.766 | 79.588 | 23 | 19.43 | 4.95 |
| Li | 1 | 2.472 | 19.492 | 42.255 | 79.324 | 20 | 16.94 | 4.31 |
| Li | 1 | 2.412 | 21.447 | 42.955 | 79.686 | 24 | 20.35 | 5.19 |
| Li | 1 | 2.531 | 19.208 | 42.106 | 79.247 | 19 | 16.21 | 4.12 |
| Na | 1 | 2.740 | 14.507 | 40.747 | 78.551 | 36 | 3.17 | 0.80 |
| Na | 1 | 2.671 | 15.755 | 41.097 | 78.729 | 43 | 3.74 | 0.95 |
| Na | 1 | 2.720 | 14.964 | 40.869 | 78.613 | 39 | 3.37 | 0.85 |
| Na | 1 | 2.711 | 15.498 | 41.015 | 78.687 | 41 | 3.61 | 0.91 |
| Na | 1 | 2.752 | 14.333 | 40.671 | 78.511 | 35 | 3.05 | 0.77 |
| Na | 1 | 2.707 | 14.867 | 40.839 | 78.597 | 38 | 3.32 | 0.84 |
| Na | 1 | 2.733 | 14.622 | 40.751 | 78.553 | 36 | 3.18 | 0.80 |
| Na | 1 | 2.741 | 15.349 | 40.964 | 78.661 | 40 | 3.53 | 0.89 |
| Na | 1 | 2.712 | 15.649 | 41.032 | 78.696 | 42 | 3.63 | 0.92 |
| Na | 1 | 2.696 | 15.825 | 41.117 | 78.739 | 43 | 3.77 | 0.95 |
| Na | 1 | 2.678 | 15.127 | 40.927 | 78.643 | 40 | 3.47 | 0.88 |
| Na | 1 | 2.714 | 16.201 | 41.206 | 78.784 | 45 | 3.91 | 0.99 |
| Na | 1 | 2.625 | 15.735 | 41.112 | 78.738 | 43 | 3.76 | 0.95 |
| Cl | 1 | 2.476 | 11.763 | 40.221 | 78.285 | 41 | 1.53 | 0.39 |
| Cl | 1 | 2.715 | 13.192 | 40.398 | 78.373 | 46 | 1.72 | 0.43 |
| Cl | 1 | 2.299 | 14.498 | 40.833 | 78.595 | 59 | 2.18 | 0.55 |
| Cl | 1 | 2.490 | 12.947 | 40.351 | 78.349 | 45 | 1.67 | 0.42 |
| Cl | 1 | 2.412 | 14.312 | 40.812 | 78.586 | 58 | 2.16 | 0.55 |
| Cl | 1 | 2.546 | 12.885 | 40.357 | 78.353 | 45 | 1.68 | 0.42 |
| Cl | 1 | 2.380 | 13.835 | 40.622 | 78.487 | 53 | 1.96 | 0.49 |
| Cl | 1 | 2.498 | 12.371 | 40.231 | 78.288 | 41 | 1.54 | 0.39 |
| Cl | 1 | 2.620 | 14.110 | 40.703 | 78.529 | 55 | 2.04 | 0.52 |
| Cl | 1 | 2.516 | 13.413 | 40.537 | 78.445 | 50 | 1.87 | 0.47 |
| Cl | 1 | 2.562 | 12.943 | 40.352 | 78.350 | 45 | 1.67 | 0.42 |
| Cl | 1 | 2.691 | 13.701 | 40.553 | 78.452 | 51 | 1.88 | 0.48 |
| Cl | 1 | 2.566 | 14.131 | 40.654 | 78.503 | 53 | 1.99 | 0.50 |
| Cl | 1 | 2.274 | 14.452 | 40.921 | 78.643 | 61 | 2.27 | 0.58 |
| Cl | 1 | 2.258 | 14.018 | 40.890 | 78.628 | 61 | 2.24 | 0.57 |
| Cl | 1 | 2.468 | 13.137 | 40.437 | 78.393 | 47 | 1.76 | 0.44 |
| Cl | 1 | 2.472 | 13.356 | 40.509 | 78.430 | 49 | 1.84 | 0.46 |
| Cl | 1 | 2.520 | 13.690 | 40.530 | 78.440 | 50 | 1.86 | 0.47 |
| Cl | 1 | 2.234 | 14.993 | 41.094 | 78.732 | 66 | 2.46 | 0.62 |
| Cl | 1 | 2.284 | 14.450 | 40.833 | 78.596 | 59 | 2.18 | 0.55 |
| Cl | 1 | 2.587 | 13.509 | 40.481 | 78.415 | 48 | 1.81 | 0.46 |
| Cl | 1 | 2.332 | 13.939 | 40.723 | 78.540 | 56 | 2.06 | 0.52 |
| Cl | 1 | 2.200 | 15.292 | 41.315 | 78.849 | 73 | 2.69 | 0.69 |
| Cl | 1 | 2.243 | 14.284 | 40.973 | 78.671 | 63 | 2.33 | 0.59 |
| Cu | 1 | 2.380 | 6.796 | 39.307 | 77.822 | 27 | 0.32 | 0.08 |
| Cu | 1 | 2.200 | 10.493 | 40.255 | 78.309 | 76 | 0.89 | 0.23 |
| Cu | 1 | 2.243 | 9.732 | 40.069 | 78.212 | 66 | 0.77 | 0.20 |
| Cu | 1 | 2.284 | 8.045 | 39.700 | 78.024 | 47 | 0.55 | 0.14 |
| Ag | 1 | 2.666 | 6.288 | 39.207 | 77.772 | 37 | 0.15 | 0.04 |
| Ag | 1 | 2.609 | 6.523 | 39.240 | 77.788 | 40 | 0.16 | 0.04 |

### Limits

As a test, six supercells were drawn from the harmonic phonons' own distribution of displacements, with zero-point motion. This is the rms force that the harmonic constants miss in them, as a share of the whole, at the first of 100, 300 and 600 K where it passes 40%. A large share need not shift an element's mean frequency much.

| T (K) | All atoms of S4220 | Li | Na | Cl | Cu | Ag |
| --- | --- | --- | --- | --- | --- | --- |
| 100 | 42% | 72% | 26% | 41% | 36% | 31% |

The motion is harmonic, so the peaks are symmetric. These values have no error bar of their own. In S4220 42% of the rms force at 100 K isn't harmonic, so its values at that temperature and above are rough. No separate long-range electric term is added to the phonons, so the splitting of longitudinal from transverse optical modes is missing at Γ and rough near it.

## Optical properties of Na13Li5Cu4Ag2Cl24 in polymorph S4220

It is one ordered structure, in space group P1.

#### Set-up

The cell has 48 atoms, and these vectors in Å, which fix the axes x, y and z and all fractional coordinates: a₁ = (10.1728, 0.0232, -0.0082); a₂ = (-3.7130, 9.5390, -0.0280); a₃ = (-2.7555, -4.9148, 9.9848). The ground state is that of r²SCAN+rVV10 in VASP, at 600 eV on a 3×3×3 mesh, with 356 valence electrons.

```
       N       E                     dE             d eps       ncg     rms          rms(c)
DAV:   1    -0.363392067868E+03   -0.36339E+03   -0.12294E+01  8925   0.218E+01    0.772E+00
DAV:   2    -0.363101373717E+03    0.29069E+00   -0.63397E+00  9360   0.207E+01    0.509E+00
DAV:   3    -0.362984358075E+03    0.11702E+00   -0.10413E+00  8970   0.857E+00    0.249E+00
DAV:   4    -0.362991728512E+03   -0.73704E-02   -0.29285E-01  9810   0.245E+00    0.135E+00
DAV:   5    -0.362985625502E+03    0.61030E-02   -0.79601E-02  9975   0.165E+00    0.446E-01
DAV:   6    -0.362983032915E+03    0.25926E-02   -0.16766E-02 10530   0.808E-01    0.242E-01
DAV:   7    -0.362982097742E+03    0.93517E-03   -0.26782E-03  9000   0.188E-01    0.157E-01
DAV:   8    -0.362981233073E+03    0.86467E-03   -0.75632E-04 10035   0.154E-01    0.641E-02
DAV:   9    -0.362980891582E+03    0.34149E-03   -0.36377E-04  9480   0.157E-01    0.388E-02
DAV:  10    -0.362980826014E+03    0.65569E-04   -0.13403E-04  7815   0.799E-02    0.262E-02
DAV:  11    -0.362980794922E+03    0.31092E-04   -0.72020E-05  6420   0.461E-02    0.147E-02
DAV:  12    -0.362980752623E+03    0.42299E-04   -0.35583E-05  5805   0.448E-02    0.805E-03
DAV:  13    -0.362980750771E+03    0.18512E-05   -0.29722E-05  4965   0.200E-02
   1 F= -.36298075E+03 E0= -.36298075E+03  d E =-.451239E-56
```

Its density was then held while many empty bands were found on other meshes. ε₂ is the sum of the squared dipoles of all the vertical transitions at each energy, integrated by tetrahedra, and ε₁ follows from it by the Kramers–Kronig relation. This treats electrons and holes as independent, so it has no excitons, no local fields and no transitions that need a phonon. These are the optical run's main settings.

```
ENCUT = 600
NBANDS = 450
ISMEAR = -5
SIGMA = 0.03
METAGGA = R2SCAN
LUSE_VDW = True
BPARAM = 11.95
CPARAM = 0.0093
ICHARG = 11
LOPTICS = True
OMEGAMAX = 120
NEDOS = 12001
CSHIFT = 1e-06
```

#### Convergence

On the 2×2×2 mesh VASP's real part begins with the static tensor:

```
  frequency dependent      REAL DIELECTRIC FUNCTION (independent particle, no local field effects) density-density
     E(ev)        X           Y           Z          XY          YZ          ZX
    0.000000    3.131279    3.134689    3.128122    0.015747   -0.045633   -0.027340
```

On the 3×3×2 mesh VASP's real part begins with the static tensor:

```
  frequency dependent      REAL DIELECTRIC FUNCTION (independent particle, no local field effects) density-density
     E(ev)        X           Y           Z          XY          YZ          ZX
    0.000000    3.141135    3.142702    3.138490    0.016148   -0.044970   -0.026800
```

| Mesh | Distinct points | Bands | Complete to (eV) | Least direct gap (eV) | ε₁(0) along x | Along y | Along z | Mean |
| --- | --- | --- | --- | --- | --- | --- | --- | --- |
| 2×2×2 | 8 | 450 | 21.55 | 2.081 | 3.131 | 3.135 | 3.128 | 3.131 |
| 3×3×2 | 10 | 480 | 23.37 | 2.081 | 3.141 | 3.143 | 3.139 | 3.141 |

A run is complete up to its top band's lowest level, measured from the valence top. VASP rounds the number of bands up to suit its processors, so two meshes can have unlike numbers. The finer mesh is the one used from here on. As a check, the static limit was also summed directly from the dipoles at the mesh's points, as ε = 1 + (8π e²/V) Σ w r²/ΔE, where r² is the squared dipole as a mean over x, y and z, with e² = 14.400 eV Å, V = 968.01 Å³ and w each point's weight with its spins. That gives 3.139, against 3.141 from VASP. Up to 19 eV, where both runs are complete, this sum is 3.047 on the coarser mesh and 3.046 on the finer. The table shows how this sum and the oscillator strengths build up with the transitions' energy.

| Up to (eV) | ε₁(0) so far | Electrons' worth of strength |
| --- | --- | --- |
| 3 | 1.039 | 0.20 |
| 4 | 1.091 | 0.69 |
| 5 | 1.147 | 1.50 |
| 6 | 1.242 | 3.56 |
| 7 | 1.388 | 7.93 |
| 8 | 1.570 | 15.17 |
| 9 | 1.809 | 27.36 |
| 10 | 2.091 | 45.24 |
| 12 | 2.570 | 85.79 |
| 14 | 2.846 | 117.84 |
| 16 | 2.954 | 134.61 |
| 18 | 3.020 | 148.07 |
| 20 | 3.068 | 160.06 |
| 22 | 3.097 | 168.97 |
| 24 | 3.113 | 174.95 |
| 26 | 3.122 | 178.91 |
| 28 | 3.126 | 180.62 |
| 30 | 3.127 | 181.16 |
| all | 3.139 | 196.40 |

A complete set of bands would give about the cell's 356 electrons, so 160 are missing, all in transitions above 23.37 eV. One electron's strength at the energy ΔE adds (4π e² ħ²/mV)/ΔE² = 1.42 eV²/ΔE² to the static permittivity. So the permittivity here is too low, by at most 160 × 1.42/23.37² = 0.42, and by less as far as those transitions lie higher.

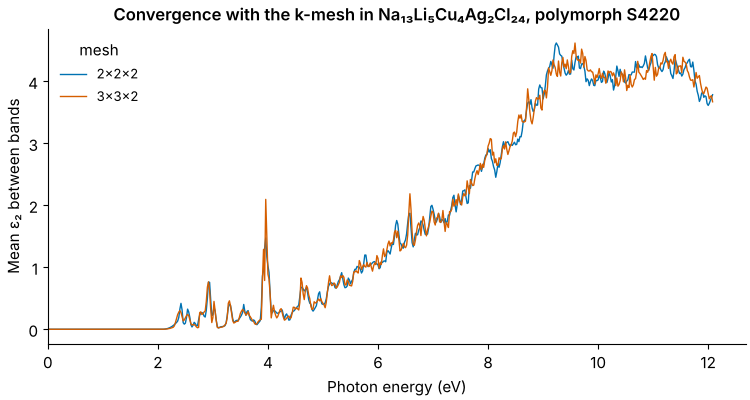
The mean ε₂ of transitions between bands on each k-mesh, as calculated, with no shift and no further smoothing.

#### The gap

The band edges were sought on the finer mesh and in a further run at the held density, at Γ and at the band edges' own points. These are VASP's levels in eV round the gap, where the edges and the least direct gap lie.

```
 k-point     2 :       0.3333   -0.3333    0.3333
  band No.  band energies     occupation
    177       2.6482      2.00000
    178       2.8048      2.00000
    179       5.1812      0.00000
    180       5.5661      0.00000
 k-point     1 :       0.0000    0.0000    0.0000
  band No.  band energies     occupation
    177       2.6795      2.00000
    178       2.7788      2.00000
    179       4.8600      0.00000
    180       5.6111      0.00000
```

So r²SCAN+rVV10 has the valence top at (0.333, -0.333, 0.333) and the conduction bottom at Γ, and its gap is 4.8600 − 2.8048 = 2.055 eV. The least direct gap is 2.081 eV, at Γ.

A semilocal functional tends to make gaps too narrow, so the levels were calculated again in the hybrid HSE06. A gap needs fewer k-points than a spectrum does. It was run at 500 eV on a 2×2×2 mesh, with the band edges' own points added at no weight where the mesh lacks them. r²SCAN was run first with the same settings and no rVV10, to give the starting orbitals and a gap to compare with.

```
 k-point     8 :       0.5000    0.5000    0.5000
  band No.  band energies     occupation
    177       2.6708      2.00000
    178       2.8395      2.00000
    179       5.2745      0.00000
    180       5.6004      0.00000
 k-point     1 :       0.0000    0.0000    0.0000
  band No.  band energies     occupation
    177       2.7087      2.00000
    178       2.8092      2.00000
    179       4.9144      0.00000
    180       5.6448      0.00000
```

Its gap is 4.9144 − 2.8395 = 2.075 eV, and its least direct gap among these few points 2.105 eV. The hybrid then took these settings and cycles.

```
ENCUT = 500
NBANDS = 200
GGA = PE
LHFCALC = True
HFSCREEN = 0.20787
PRECFOCK = Fast
```

```
       N       E                     dE             d eps       ncg     rms          rms(c)
DAV:   1    -0.187641591380E+03   -0.18764E+03   -0.41364E+00  5920   0.138E+01    0.423E+00
DAV:   2    -0.187698532345E+03   -0.56941E-01   -0.81471E-01  4960   0.500E+00    0.373E+00
DAV:   3    -0.187688975251E+03    0.95571E-02   -0.84163E-02  6080   0.189E+00    0.318E+00
DAV:   4    -0.187687587666E+03    0.13876E-02   -0.18385E-02  4860   0.637E-01    0.248E+00
DAV:   5    -0.187686148733E+03    0.14389E-02   -0.24578E-03  3060   0.411E-01    0.184E+00
DAV:   6    -0.187685440604E+03    0.70813E-03   -0.92795E-04  2420   0.198E-01    0.137E+00
DAV:   7    -0.187685137495E+03    0.30311E-03   -0.82406E-04  2360   0.121E-01
   1 F= -.18768514E+03 E0= -.18768514E+03  d E =-.948279E-19
```

These are its levels at every point that was run.

```
 k-point     1 :       0.0000    0.0000    0.0000
  band No.  band energies     occupation
    177       1.5314      2.00000
    178       1.5730      2.00000
    179       5.1253      0.00000
    180       5.9891      0.00000
 k-point     2 :       0.5000    0.0000    0.0000
  band No.  band energies     occupation
    177       1.4800      2.00000
    178       1.6169      2.00000
    179       5.4903      0.00000
    180       5.8977      0.00000
 k-point     3 :       0.0000    0.5000    0.0000
  band No.  band energies     occupation
    177       1.5200      2.00000
    178       1.5774      2.00000
    179       5.5399      0.00000
    180       6.0192      0.00000
 k-point     4 :       0.5000    0.5000    0.0000
  band No.  band energies     occupation
    177       1.5016      2.00000
    178       1.5985      2.00000
    179       5.5075      0.00000
    180       5.9379      0.00000
 k-point     5 :       0.0000    0.0000    0.5000
  band No.  band energies     occupation
    177       1.4643      2.00000
    178       1.6155      2.00000
    179       5.4576      0.00000
    180       5.9556      0.00000
 k-point     6 :       0.5000    0.0000    0.5000
  band No.  band energies     occupation
    177       1.4377      2.00000
    178       1.6377      2.00000
    179       5.5723      0.00000
    180       5.9351      0.00000
 k-point     7 :       0.0000    0.5000    0.5000
  band No.  band energies     occupation
    177       1.4747      2.00000
    178       1.6049      2.00000
    179       5.5567      0.00000
    180       6.0492      0.00000
 k-point     8 :       0.5000    0.5000    0.5000
  band No.  band energies     occupation
    177       1.4397      2.00000
    178       1.6391      2.00000
    179       5.5548      0.00000
    180       5.9785      0.00000
 k-point     9 :       0.3333   -0.3333    0.3333
  band No.  band energies     occupation
    177       1.4547      2.00000
    178       1.6308      2.00000
    179       5.4913      0.00000
    180       5.9660      0.00000
```

The valence top lies at (0.5, 0.5, 0.5) and the conduction bottom at Γ, so the gap is 5.1253 − 1.6391 = 3.486 eV. Among these points the least direct gap is 3.552 eV, at Γ. At the same settings the hybrid thus changes the gap by +1.411 eV. Those settings, with no rVV10, a lower cutoff and fewer points, take the gap from r²SCAN+rVV10's 2.055 to 2.075 eV, which no error bar here covers. Against the gap of the spectrum's own bands, HSE06's lies 3.4862 − 2.0552 = 1.4310 eV higher. Moving all their empty levels up by that puts their least direct gap at 2.081 + 1.431 = 3.51 eV.

For an error bar both were run again on a 2×2×1 mesh. First r²SCAN, then HSE06:

```
 k-point     5 :       0.3333   -0.3333    0.3333
  band No.  band energies     occupation
    177       2.6818      2.00000
    178       2.8356      2.00000
    179       5.2190      0.00000
    180       5.6007      0.00000
 k-point     1 :       0.0000    0.0000    0.0000
  band No.  band energies     occupation
    177       2.7131      2.00000
    178       2.8099      2.00000
    179       4.9139      0.00000
    180       5.6441      0.00000
```

```
 k-point     5 :       0.3333   -0.3333    0.3333
  band No.  band energies     occupation
    177       1.4571      2.00000
    178       1.6325      2.00000
    179       5.4903      0.00000
    180       5.9660      0.00000
 k-point     1 :       0.0000    0.0000    0.0000
  band No.  band energies     occupation
    177       1.5327      2.00000
    178       1.5735      2.00000
    179       5.1258      0.00000
    180       5.9900      0.00000
```

Here the gaps are 4.9139 − 2.8356 = 2.078 eV and 5.1258 − 1.6325 = 3.493 eV, so the hybrid's change is +1.415 eV. HSE06's gaps on the two meshes differ by |3.4862 − 3.4933| = 0.0071 eV.

Spin–orbit coupling was left out, since no p, d or f shell of arsenic or a heavier element makes up 5% of either band edge.

#### Which transitions are allowed

A transition's oscillator strength along an axis is f = ΔE |r|² / (ħ²/2m), with r the dipole between its two states, read from VASP's file WAVEDER. It is added up over degenerate levels, for one spin. ħ²/2m is 3.810 eV Å². Here and below, physical constants are CODATA's. V1 is the highest filled band and C1 the lowest empty one. Here a transition counts as allowed if f reaches 0.05 along some axis, as forbidden if it stays under 0.001, and as weak in between. These are the lowest at the points of the further run, among those from at most the 11 highest filled bands to at most the 7 lowest empty ones, with r²SCAN+rVV10's own energies.

At Γ:

| ΔE (eV) | From | To | r² along x, y, z (Å²) | f along x | f along y | f along z | Kind |
| --- | --- | --- | --- | --- | --- | --- | --- |
| 2.081 | V1 (Cu d 90%) | C1 (Cl s 24%, Cu s 18%, Ag s 17%, Cl p 16% and Cu d 14%) | 0.0030, 0.0115, 0.0378 | 0.0016 | 0.0063 | 0.0207 | weak |
| 2.181 | V2 (Cu d 88%) | C1 (Cl s 24%, Cu s 18%, Ag s 17%, Cl p 16% and Cu d 14%) | 0.0001, 0.0016, 0.0398 | 0.0000 | 0.0009 | 0.0228 | weak |
| 2.302 | V3 (Cu d 93%) | C1 (Cl s 24%, Cu s 18%, Ag s 17%, Cl p 16% and Cu d 14%) | 0.0018, 0.0000, 0.0108 | 0.0011 | 0.0000 | 0.0065 | weak |
| 2.561 | V4 (Cu d 94%) | C1 (Cl s 24%, Cu s 18%, Ag s 17%, Cl p 16% and Cu d 14%) | 0.0004, 0.0006, 0.0120 | 0.0003 | 0.0004 | 0.0081 | weak |
| 2.587 | V5 (Cu d 95%) | C1 (Cl s 24%, Cu s 18%, Ag s 17%, Cl p 16% and Cu d 14%) | 0.0323, 0.0482, 0.0343 | 0.0219 | 0.0327 | 0.0233 | weak |
| 2.622 | V6 (Cu d 97%) | C1 (Cl s 24%, Cu s 18%, Ag s 17%, Cl p 16% and Cu d 14%) | 0.0010, 0.0011, 0.0003 | 0.0007 | 0.0008 | 0.0002 | forbidden |
| 2.688 | V7 (Cu d 98%) | C1 (Cl s 24%, Cu s 18%, Ag s 17%, Cl p 16% and Cu d 14%) | 0.0001, 0.0009, 0.0003 | 0.0000 | 0.0006 | 0.0002 | forbidden |
| 2.792 | V8 (Cu d 96%) | C1 (Cl s 24%, Cu s 18%, Ag s 17%, Cl p 16% and Cu d 14%) | 0.0019, 0.0040, 0.0015 | 0.0014 | 0.0029 | 0.0011 | weak |
| 2.832 | V1 (Cu d 90%) | C2 (Cu p 27%, Cu s 25%, Cl p 22% and Cu d 10%) | 0.0010, 0.0487, 0.0160 | 0.0007 | 0.0362 | 0.0119 | weak |
| 2.841 | V9 (Cu d 96%) | C1 (Cl s 24%, Cu s 18%, Ag s 17%, Cl p 16% and Cu d 14%) | 0.0038, 0.0027, 0.0014 | 0.0028 | 0.0020 | 0.0010 | weak |
| 2.899 | V10 (Cu d 98%) | C1 (Cl s 24%, Cu s 18%, Ag s 17%, Cl p 16% and Cu d 14%) | 0.0007, 0.0002, 0.0004 | 0.0005 | 0.0001 | 0.0003 | forbidden |
| 2.932 | V2 (Cu d 88%) | C2 (Cu p 27%, Cu s 25%, Cl p 22% and Cu d 10%) | 0.0144, 0.0176, 0.0532 | 0.0111 | 0.0135 | 0.0409 | weak |

At (0.333, -0.333, 0.333):

| ΔE (eV) | From | To | r² along x, y, z (Å²) | f along x | f along y | f along z | Kind |
| --- | --- | --- | --- | --- | --- | --- | --- |
| 2.376 | V1 (Cu d 89%) | C1 (Cl p 26%, Ag s 24%, Cu s 14%, Cl s 13% and Cu d 11%) | 0.0228, 0.0155, 0.0156 | 0.0142 | 0.0097 | 0.0098 | weak |
| 2.533 | V2 (Cu d 90%) | C1 (Cl p 26%, Ag s 24%, Cu s 14%, Cl s 13% and Cu d 11%) | 0.0220, 0.0177, 0.0273 | 0.0146 | 0.0118 | 0.0182 | weak |
| 2.637 | V3 (Cu d 93%) | C1 (Cl p 26%, Ag s 24%, Cu s 14%, Cl s 13% and Cu d 11%) | 0.0095, 0.0013, 0.0087 | 0.0066 | 0.0009 | 0.0060 | weak |
| 2.761 | V1 (Cu d 89%) | C2 (Cu s 33%, Cl p 22%, Cu p 19% and Cu d 15%) | 0.0208, 0.0087, 0.0076 | 0.0150 | 0.0063 | 0.0055 | weak |
| 2.889 | V4 (Cu d 94%) | C1 (Cl p 26%, Ag s 24%, Cu s 14%, Cl s 13% and Cu d 11%) | 0.0090, 0.0040, 0.0059 | 0.0069 | 0.0030 | 0.0045 | weak |
| 2.906 | V5 (Cu d 95%) | C1 (Cl p 26%, Ag s 24%, Cu s 14%, Cl s 13% and Cu d 11%) | 0.0284, 0.0363, 0.0441 | 0.0217 | 0.0277 | 0.0336 | weak |
| 2.918 | V2 (Cu d 90%) | C2 (Cu s 33%, Cl p 22%, Cu p 19% and Cu d 15%) | 0.0080, 0.0140, 0.0444 | 0.0061 | 0.0107 | 0.0340 | weak |
| 2.949 | V6 (Cu d 97%) | C1 (Cl p 26%, Ag s 24%, Cu s 14%, Cl s 13% and Cu d 11%) | 0.0025, 0.0011, 0.0010 | 0.0019 | 0.0008 | 0.0008 | weak |
| 3.004 | V7 (Cu d 97%) | C1 (Cl p 26%, Ag s 24%, Cu s 14%, Cl s 13% and Cu d 11%) | 0.0001, 0.0014, 0.0011 | 0.0001 | 0.0011 | 0.0009 | weak |
| 3.022 | V3 (Cu d 93%) | C2 (Cu s 33%, Cl p 22%, Cu p 19% and Cu d 15%) | 0.0220, 0.0231, 0.0204 | 0.0174 | 0.0183 | 0.0162 | weak |
| 3.115 | V8 (Cu d 96%) | C1 (Cl p 26%, Ag s 24%, Cu s 14%, Cl s 13% and Cu d 11%) | 0.0019, 0.0008, 0.0021 | 0.0015 | 0.0006 | 0.0017 | weak |
| 3.162 | V9 (Cu d 96%) | C1 (Cl p 26%, Ag s 24%, Cu s 14%, Cl s 13% and Cu d 11%) | 0.0012, 0.0015, 0.0002 | 0.0010 | 0.0012 | 0.0002 | weak |

The lowest transition, at Γ, goes from Cu d 90% to Cl s 24%, Cu s 18%, Ag s 17%, Cl p 16% and Cu d 14%. It is weak, with f = 0.021 along z. None of the transitions listed is allowed.

#### The spectrum

These are rows of VASP's imaginary part, every 0.1 eV and then every 0.5, on the 3×3×2 mesh, from just under the gap, before any shift.

```
  frequency dependent IMAGINARY DIELECTRIC FUNCTION (independent particle, no local field effects) density-density
     E(ev)      X         Y         Z        XY        YZ        ZX
    1.800000    0.000000    0.000000    0.000000    0.000000    0.000000    0.000000
    1.900000    0.000000    0.000000    0.000000    0.000000    0.000000    0.000000
    2.000000    0.000000    0.000000    0.000000    0.000000    0.000000    0.000000
    2.100000    0.000148    0.000171    0.000442    0.000146   -0.000236   -0.000230
    2.200000    0.005959    0.006883    0.017694    0.005877   -0.009485   -0.009216
    2.300000    0.031819    0.034212    0.085200    0.030420   -0.047090   -0.045665
    2.400000    0.234760    0.193160    0.478511    0.198109   -0.266255   -0.305033
    2.500000    0.155815    0.132412    0.272241    0.125946   -0.168666   -0.160729
    2.600000    0.097818    0.065477    0.112765    0.042386   -0.059599   -0.050744
    2.700000    0.045881    0.029054    0.040351    0.019907   -0.024526   -0.025307
    2.800000    0.168963    0.319861    0.229210    0.089436   -0.253410   -0.111294
    2.900000    0.493290    0.557567    1.040814    0.502358   -0.723419   -0.663155
    3.000000    0.162813    0.148099    0.105410   -0.106485   -0.107828    0.062627
    3.100000    0.025367    0.021649    0.021983   -0.005665   -0.003175    0.011166
    3.200000    0.043478    0.045649    0.060216   -0.010621   -0.013261   -0.008537
    3.300000    0.460748    0.340657    0.552845    0.211943   -0.310838   -0.345870
    3.400000    0.127236    0.121350    0.080944    0.089471   -0.078467   -0.051170
    3.500000    0.425461    0.190273    0.147452    0.074715   -0.073312    0.055727
    3.600000    0.345717    0.118472    0.171776    0.041441    0.022332    0.011275
    3.700000    0.102763    0.287807    0.123898   -0.048478    0.085128   -0.045282
    3.800000    0.054054    0.140375    0.071123    0.034619   -0.005849   -0.020510
    3.900000    1.389780    0.272240    0.612428    0.288126    0.106758    0.732500
    4.000000    2.274678    0.305516    0.082522    0.740960    0.018522    0.062118
    4.100000    0.196479    0.857694    0.198735    0.189768    0.200217    0.066429
    4.200000    0.151516    0.223596    0.423730   -0.058209   -0.128347    0.008517
    4.300000    0.058764    0.167690    0.197151   -0.012607    0.086294   -0.012819
    4.400000    0.121433    0.203702    0.174576    0.019525   -0.066967   -0.077425
    4.500000    0.215596    0.381967    0.325211    0.025383   -0.089143   -0.028003
    4.600000    0.449345    1.042444    1.031501    0.076518   -0.829182   -0.127214
    4.700000    0.537809    0.839791    0.773255   -0.164428    0.217708   -0.241417
    4.800000    0.377072    0.249816    0.327368    0.019895   -0.061650   -0.031502
    4.900000    0.726900    0.270733    0.390192   -0.000181    0.039345    0.284493
    5.000000    0.340826    0.529037    0.363084    0.028585   -0.073875   -0.070551
    5.100000    0.590854    0.815319    0.731073    0.013851   -0.145590   -0.057483
    5.200000    0.830057    0.706399    0.721335   -0.039548    0.005028    0.028773
    5.300000    0.861513    0.584599    0.791594    0.083882    0.091530    0.072645
    5.400000    0.667557    0.721526    0.713054    0.051663   -0.052445   -0.021792
    5.500000    0.585793    0.816896    0.726457   -0.011158   -0.038143    0.029935
    5.600000    0.882521    0.946392    0.954038    0.104070   -0.152068    0.085550
    5.700000    0.993753    1.005496    0.881793    0.007291    0.029412    0.003436
    5.800000    0.920214    1.249801    1.108861   -0.052202   -0.179037   -0.057356
    5.900000    0.908665    0.922336    1.000109   -0.087991    0.180562    0.031367
    6.000000    1.489732    1.029301    0.961129   -0.083383    0.240951    0.177336
    6.100000    1.217021    1.469508    1.246379   -0.149015    0.094971    0.036918
    6.200000    1.386688    1.438764    1.548714    0.056714   -0.124530    0.071978
    6.300000    1.395476    1.388656    1.946814    0.117324   -0.233427   -0.081850
    6.400000    1.277009    1.312457    1.080371   -0.060305    0.167164    0.175046
    6.500000    1.242184    1.365209    1.300866    0.029206    0.079154    0.096673
    6.600000    1.715137    1.998028    2.118194    0.233937   -0.367077   -0.370178
    6.700000    1.374318    1.771519    1.552783   -0.137788    0.234130   -0.063436
    6.800000    1.696462    2.079619    1.434564   -0.010389    0.074102   -0.078061
    6.900000    1.295473    1.836628    1.570752   -0.345644    0.341800    0.003484
    7.000000    1.583697    2.115939    2.034699   -0.251651    0.260053    0.015253
    7.100000    1.767750    2.038090    1.951637   -0.364987    0.036515    0.055728
    7.200000    1.673622    1.918318    1.614157   -0.368660   -0.033470    0.003855
    7.300000    1.994545    2.007216    1.976241   -0.096754   -0.017634   -0.017487
    7.400000    1.893692    2.155350    2.008032   -0.063618   -0.046671   -0.056479
    7.500000    1.821738    2.454141    1.863966   -0.240157    0.000634    0.253232
    7.600000    2.083177    2.161680    2.256241    0.062480    0.128677    0.060021
    7.700000    2.255377    2.418423    2.538194   -0.164914   -0.110546   -0.006147
    7.800000    2.693090    2.588287    2.470661   -0.370756    0.008872   -0.076366
    7.900000    2.480906    3.154296    2.377857   -0.556181    0.009202    0.020033
    8.000000    2.741796    3.074594    2.912678   -0.184096    0.262676   -0.019195
    8.100000    2.775364    2.848300    3.276430   -0.244152   -0.111449    0.119848
    8.200000    2.710990    2.727223    2.809337   -0.133631   -0.122343   -0.102531
    8.300000    2.819973    3.018040    2.758381   -0.325718    0.088489   -0.048956
    8.400000    3.085203    2.939033    2.820123   -0.091339   -0.046222    0.008790
    8.500000    3.029170    3.376166    2.878769   -0.098447   -0.057902   -0.094090
    8.600000    3.339639    3.472937    3.645506    0.070150   -0.049512   -0.121469
    8.700000    3.870182    3.553954    3.277641   -0.045151   -0.030597   -0.005307
    8.800000    3.053539    3.827577    2.988308   -0.052525   -0.002552   -0.135354
    8.900000    3.822294    4.043492    3.332356   -0.346547    0.046852    0.104514
    9.000000    3.686724    3.577270    3.936631   -0.242244   -0.006008    0.183957
    9.100000    4.254975    4.315468    4.185830    0.074216   -0.099614    0.060055
    9.200000    3.880086    4.278376    4.248612   -0.262097    0.130756    0.145341
    9.300000    3.965890    4.231549    4.315166    0.093612    0.112141   -0.184932
    9.400000    4.305297    4.323215    4.677271    0.148242    0.097793    0.071925
    9.500000    3.854426    4.107310    4.416978   -0.246352    0.221838    0.256840
    9.600000    4.168554    3.969994    5.046349   -0.068125   -0.086761   -0.037905
    9.700000    4.605735    4.511691    4.798761   -0.214439    0.069160    0.105662
    9.800000    4.021673    4.416945    4.261282   -0.175040   -0.030772   -0.007004
    9.900000    4.182787    4.054456    4.314237   -0.133661    0.171162    0.232217
   10.000000    4.048908    4.180160    4.279974   -0.130199   -0.088114   -0.049931
   10.100000    3.817611    4.166475    3.905015   -0.203896    0.151745    0.019504
   10.200000    4.385381    4.019342    4.061754   -0.107357   -0.029533    0.180828
   10.300000    4.255914    4.095901    4.106516    0.004160    0.068477    0.122704
   10.400000    4.028097    4.209644    3.766520    0.030822    0.028405    0.008033
   10.500000    4.011414    3.954761    4.266542   -0.307039   -0.037392   -0.188599
   10.600000    3.778536    4.087971    3.886775   -0.146232    0.071062   -0.065054
   10.700000    4.222078    4.000851    4.149531   -0.020312    0.235873   -0.036523
   10.800000    4.062274    4.126008    3.878309    0.070312   -0.026785    0.108496
   10.900000    4.143519    4.150831    4.197001    0.025884    0.072504    0.053516
   11.000000    4.135192    4.564690    4.181586    0.252910    0.089778   -0.047152
   11.100000    4.232314    4.226438    4.181729   -0.107367    0.185389    0.044734
   11.200000    4.394905    4.434303    4.361363    0.121712   -0.221020    0.012857
   11.300000    4.484811    4.403745    4.144760   -0.050306    0.067502   -0.188311
   11.400000    4.353549    4.556913    4.561925    0.263861   -0.099212    0.008089
   11.500000    4.317771    4.037610    4.528893    0.163742   -0.190779   -0.279235
   11.600000    4.599125    4.050176    4.283661    0.226840   -0.035661   -0.036034
   11.700000    4.046966    3.912166    4.058551    0.147665   -0.134554   -0.078095
   11.800000    4.000337    4.125671    3.994030    0.259723   -0.146996   -0.087242
   11.900000    3.791927    3.913578    3.770289    0.107622    0.093746   -0.013795
   12.000000    3.967240    3.725503    3.767135    0.132004   -0.069273   -0.242845
   12.500000    3.407724    3.370536    3.266321   -0.064651    0.016588   -0.119698
   13.000000    3.007140    2.794409    2.807910    0.007880    0.105922    0.119367
   13.500000    2.401859    2.269470    2.376248   -0.032359    0.120166    0.150074
   14.000000    1.771022    1.768029    1.754067   -0.026920   -0.025226   -0.055063
   14.500000    1.546349    1.436430    1.384539    0.043041   -0.012312    0.058774
   15.000000    1.242525    1.173496    1.184208   -0.044035   -0.048495    0.025980
   15.500000    1.114628    1.065795    1.046121    0.018159    0.052475    0.010053
   16.000000    1.029859    0.972275    0.998785   -0.001214   -0.004728    0.043730
   16.500000    0.945257    0.917547    0.908352   -0.006824    0.017313    0.023504
   17.000000    0.850172    0.855653    0.835281    0.014501   -0.002791    0.022700
   17.500000    0.882997    0.855099    0.864928    0.018936    0.029351    0.034658
   18.000000    0.783937    0.780697    0.771854   -0.020073    0.010101    0.007723
   18.500000    0.737128    0.724813    0.712081   -0.003899    0.007704    0.012351
   19.000000    0.732872    0.722508    0.707344    0.015936    0.004255    0.008014
   19.500000    0.709636    0.637920    0.636159    0.005607   -0.016694    0.020643
   20.000000    0.640191    0.616756    0.633983   -0.000960    0.017638    0.011906
   20.500000    0.563504    0.557385    0.530262    0.012661    0.002978   -0.012062
   21.000000    0.464493    0.443733    0.451614    0.014518    0.002870    0.007412
   21.500000    0.398498    0.392861    0.377403    0.010645    0.002848   -0.004984
   22.000000    0.346564    0.341286    0.353216    0.007802   -0.002519   -0.005928
   22.500000    0.315999    0.304047    0.305807    0.008738   -0.004476   -0.004678
   23.000000    0.289896    0.302404    0.307773    0.008806    0.007670    0.003479
```

Every transition under 30 eV was moved up by the 1.431 eV that brings the gap to HSE06's, with its dipole kept, and ε₁ was found again. That takes the mean static permittivity from 3.14 to 2.85, with principal values from 2.82 to 2.89.

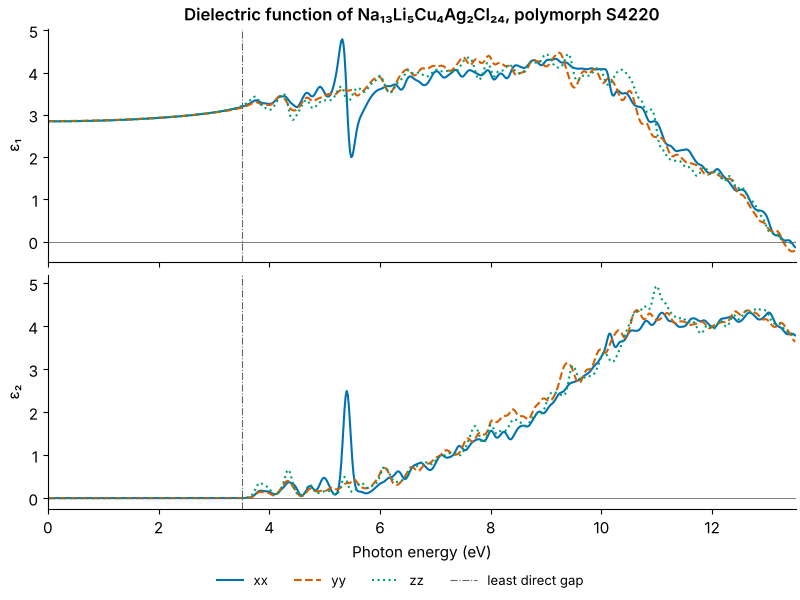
The real (top) and imaginary (bottom) diagonal parts of the dielectric tensor from independent transitions in r²SCAN+rVV10, moved up by 1.43 eV to HSE06's gap, smoothed by 0.05 eV.

The table gives the tensor that results, in the axes above, each value as a mean over 0.02 eV. The complex index is n + ik = √ε, the absorption coefficient is α = 4πk/λ, and the reflectance face on is |(√ε − 1)/(√ε + 1)|². In the table n, k and α are those of the mean of the tensor's diagonal, and R is the mean over its three principal polarisations.

| Energy (eV) | ε₁ xx | ε₁ yy | ε₁ zz | ε₁ xy | ε₁ xz | ε₁ yz | ε₂ xx | ε₂ yy | ε₂ zz | ε₂ xy | ε₂ xz | ε₂ yz | n | k | α (1/µm) | R (%) |
| --- | --- | --- | --- | --- | --- | --- | --- | --- | --- | --- | --- | --- | --- | --- | --- | --- |
| 0.0 | 2.85 | 2.85 | 2.85 | 0.01 | -0.02 | -0.03 | 0.00 | 0.00 | 0.00 | 0.00 | 0.00 | 0.00 | 1.688 | 0.000 | 0.00 | 6.5 |
| 0.5 | 2.85 | 2.86 | 2.85 | 0.01 | -0.02 | -0.03 | 0.00 | 0.00 | 0.00 | 0.00 | 0.00 | 0.00 | 1.689 | 0.000 | 0.00 | 6.6 |
| 1.0 | 2.86 | 2.87 | 2.86 | 0.01 | -0.02 | -0.03 | 0.00 | 0.00 | 0.00 | 0.00 | 0.00 | 0.00 | 1.693 | 0.000 | 0.00 | 6.6 |
| 1.5 | 2.89 | 2.89 | 2.89 | 0.01 | -0.02 | -0.03 | 0.00 | 0.00 | 0.00 | 0.00 | 0.00 | 0.00 | 1.700 | 0.000 | 0.00 | 6.7 |
| 2.0 | 2.93 | 2.93 | 2.93 | 0.01 | -0.02 | -0.04 | 0.00 | 0.00 | 0.00 | 0.00 | 0.00 | 0.00 | 1.711 | 0.000 | 0.00 | 6.9 |
| 2.5 | 2.98 | 2.98 | 2.98 | 0.02 | -0.03 | -0.05 | 0.00 | 0.00 | 0.00 | 0.00 | 0.00 | 0.00 | 1.726 | 0.000 | 0.00 | 7.1 |
| 2.6 | 2.99 | 2.99 | 2.99 | 0.02 | -0.03 | -0.05 | 0.00 | 0.00 | 0.00 | 0.00 | 0.00 | 0.00 | 1.730 | 0.000 | 0.00 | 7.1 |
| 2.7 | 3.01 | 3.01 | 3.01 | 0.02 | -0.03 | -0.05 | 0.00 | 0.00 | 0.00 | 0.00 | 0.00 | 0.00 | 1.734 | 0.000 | 0.00 | 7.2 |
| 2.8 | 3.02 | 3.02 | 3.02 | 0.02 | -0.03 | -0.05 | 0.00 | 0.00 | 0.00 | 0.00 | 0.00 | 0.00 | 1.738 | 0.000 | 0.00 | 7.3 |
| 2.9 | 3.04 | 3.03 | 3.04 | 0.03 | -0.04 | -0.06 | 0.00 | 0.00 | 0.00 | 0.00 | 0.00 | 0.00 | 1.743 | 0.000 | 0.00 | 7.3 |
| 3.0 | 3.06 | 3.05 | 3.06 | 0.03 | -0.04 | -0.06 | 0.00 | 0.00 | 0.00 | 0.00 | 0.00 | 0.00 | 1.748 | 0.000 | 0.00 | 7.4 |
| 3.1 | 3.08 | 3.07 | 3.08 | 0.03 | -0.04 | -0.07 | 0.00 | 0.00 | 0.00 | 0.00 | 0.00 | 0.00 | 1.754 | 0.000 | 0.00 | 7.5 |
| 3.2 | 3.10 | 3.09 | 3.10 | 0.04 | -0.05 | -0.07 | 0.00 | 0.00 | 0.00 | 0.00 | 0.00 | 0.00 | 1.760 | 0.000 | 0.00 | 7.6 |
| 3.3 | 3.12 | 3.11 | 3.13 | 0.04 | -0.06 | -0.08 | 0.00 | 0.00 | 0.00 | 0.00 | 0.00 | 0.00 | 1.767 | 0.000 | 0.00 | 7.7 |
| 3.4 | 3.15 | 3.14 | 3.16 | 0.05 | -0.07 | -0.09 | 0.00 | 0.00 | 0.00 | 0.00 | 0.00 | 0.00 | 1.775 | 0.000 | 0.00 | 7.8 |
| 3.5 | 3.19 | 3.17 | 3.21 | 0.06 | -0.08 | -0.11 | 0.00 | 0.00 | 0.00 | 0.00 | 0.00 | 0.00 | 1.786 | 0.000 | 0.00 | 7.9 |
| 3.6 | 3.23 | 3.21 | 3.28 | 0.09 | -0.11 | -0.14 | 0.00 | 0.00 | 0.01 | 0.00 | -0.01 | -0.01 | 1.801 | 0.002 | 0.06 | 8.2 |
| 3.7 | 3.31 | 3.28 | 3.40 | 0.13 | -0.17 | -0.20 | 0.02 | 0.02 | 0.05 | 0.02 | -0.03 | -0.03 | 1.824 | 0.008 | 0.30 | 8.5 |
| 3.8 | 3.36 | 3.31 | 3.42 | 0.14 | -0.18 | -0.21 | 0.19 | 0.17 | 0.41 | 0.16 | -0.25 | -0.23 | 1.835 | 0.069 | 2.68 | 8.8 |
| 3.9 | 3.27 | 3.24 | 3.17 | 0.03 | 0.00 | -0.07 | 0.11 | 0.10 | 0.22 | 0.09 | -0.12 | -0.13 | 1.797 | 0.040 | 1.56 | 8.2 |
| 4.0 | 3.22 | 3.20 | 3.05 | -0.06 | 0.10 | 0.03 | 0.17 | 0.14 | 0.27 | 0.13 | -0.16 | -0.16 | 1.777 | 0.054 | 2.21 | 7.9 |
| 4.1 | 3.30 | 3.31 | 3.22 | 0.03 | -0.02 | -0.09 | 0.09 | 0.05 | 0.07 | 0.03 | -0.03 | -0.04 | 1.810 | 0.019 | 0.80 | 8.3 |
| 4.2 | 3.45 | 3.53 | 3.47 | 0.12 | -0.13 | -0.28 | 0.34 | 0.28 | 0.21 | 0.07 | -0.13 | -0.22 | 1.868 | 0.073 | 3.13 | 9.2 |
| 4.3 | 3.53 | 3.43 | 3.66 | 0.18 | -0.24 | -0.28 | 0.29 | 0.32 | 0.49 | 0.30 | -0.35 | -0.38 | 1.884 | 0.097 | 4.23 | 9.6 |
| 4.4 | 3.18 | 3.02 | 2.64 | -0.48 | 0.58 | 0.41 | 0.18 | 0.19 | 0.32 | 0.17 | -0.22 | -0.23 | 1.718 | 0.067 | 2.97 | 7.3 |
| 4.5 | 3.01 | 3.06 | 2.98 | 0.06 | 0.09 | 0.28 | 0.17 | 0.07 | 0.05 | -0.06 | 0.03 | -0.04 | 1.736 | 0.027 | 1.22 | 7.2 |
| 4.6 | 3.39 | 3.31 | 3.25 | 0.02 | 0.04 | 0.09 | 0.04 | 0.03 | 0.04 | -0.01 | 0.00 | -0.01 | 1.821 | 0.010 | 0.47 | 8.5 |
| 4.7 | 3.66 | 3.51 | 3.51 | 0.17 | -0.10 | -0.10 | 0.32 | 0.22 | 0.34 | 0.10 | -0.20 | -0.15 | 1.888 | 0.077 | 3.68 | 9.5 |
| 4.8 | 3.39 | 3.28 | 3.08 | -0.01 | 0.24 | 0.19 | 0.14 | 0.12 | 0.11 | 0.07 | -0.07 | -0.08 | 1.803 | 0.034 | 1.65 | 8.2 |
| 4.9 | 3.76 | 3.41 | 3.31 | 0.01 | 0.23 | 0.16 | 0.20 | 0.16 | 0.11 | 0.06 | 0.00 | -0.08 | 1.869 | 0.042 | 2.10 | 9.2 |
| 5.0 | 3.45 | 3.41 | 3.34 | -0.03 | 0.09 | 0.17 | 0.56 | 0.14 | 0.15 | 0.10 | 0.08 | 0.02 | 1.846 | 0.077 | 3.89 | 8.9 |
| 5.1 | 3.37 | 3.53 | 3.31 | -0.05 | 0.14 | 0.15 | 0.20 | 0.27 | 0.18 | -0.02 | -0.09 | 0.05 | 1.846 | 0.058 | 3.01 | 8.9 |
| 5.2 | 3.85 | 3.44 | 3.47 | 0.17 | 0.21 | 0.03 | 0.04 | 0.16 | 0.05 | -0.01 | -0.02 | 0.02 | 1.894 | 0.022 | 1.17 | 9.5 |
| 5.3 | 4.99 | 3.60 | 3.82 | 0.38 | 0.61 | 0.13 | 0.09 | 0.26 | 0.12 | 0.05 | -0.04 | -0.01 | 2.034 | 0.039 | 2.08 | 11.5 |
| 5.4 | 3.45 | 3.57 | 3.04 | 0.05 | -0.53 | -0.08 | 4.50 | 0.52 | 0.49 | 1.35 | 0.46 | 0.10 | 1.894 | 0.485 | 26.55 | 13.6 |
| 5.5 | 1.73 | 3.83 | 3.53 | -0.54 | -0.15 | 0.05 | 0.26 | 0.34 | 0.11 | 0.10 | 0.03 | 0.05 | 1.742 | 0.068 | 3.77 | 7.4 |
| 5.6 | 2.83 | 3.39 | 3.74 | -0.40 | -0.12 | -0.16 | 0.11 | 0.24 | 0.24 | 0.00 | 0.01 | -0.06 | 1.823 | 0.054 | 3.04 | 8.5 |
| 5.7 | 3.05 | 3.53 | 3.44 | -0.16 | -0.13 | 0.05 | 0.13 | 0.23 | 0.35 | -0.05 | 0.02 | -0.01 | 1.828 | 0.064 | 3.71 | 8.6 |
| 5.8 | 3.36 | 3.71 | 3.65 | -0.12 | -0.08 | -0.15 | 0.14 | 0.26 | 0.22 | 0.01 | -0.12 | -0.04 | 1.891 | 0.055 | 3.22 | 9.5 |
| 5.9 | 3.53 | 3.88 | 3.76 | -0.15 | 0.01 | -0.08 | 0.24 | 0.41 | 0.42 | 0.09 | -0.08 | -0.14 | 1.933 | 0.092 | 5.50 | 10.2 |
| 6.0 | 3.64 | 4.05 | 4.14 | -0.15 | -0.05 | -0.30 | 0.35 | 0.41 | 0.34 | 0.02 | -0.05 | -0.20 | 1.988 | 0.092 | 5.60 | 11.0 |
| 6.1 | 3.75 | 3.72 | 3.66 | -0.18 | -0.12 | 0.59 | 0.35 | 0.63 | 0.65 | -0.16 | -0.13 | 0.09 | 1.931 | 0.141 | 8.71 | 10.3 |
| 6.2 | 3.60 | 3.43 | 3.45 | -0.16 | 0.24 | 0.12 | 0.48 | 0.37 | 0.47 | 0.14 | -0.12 | -0.14 | 1.872 | 0.118 | 7.42 | 9.4 |
| 6.3 | 3.76 | 3.75 | 3.73 | -0.06 | 0.10 | 0.12 | 0.64 | 0.29 | 0.34 | -0.03 | 0.27 | 0.03 | 1.939 | 0.110 | 7.04 | 10.4 |
| 6.4 | 3.47 | 4.03 | 3.83 | -0.13 | -0.16 | 0.04 | 0.49 | 0.44 | 0.49 | 0.12 | -0.11 | -0.14 | 1.948 | 0.121 | 7.85 | 10.5 |
| 6.5 | 3.96 | 4.22 | 4.19 | -0.11 | -0.03 | 0.05 | 0.44 | 0.57 | 0.51 | 0.03 | -0.04 | -0.08 | 2.035 | 0.124 | 8.20 | 11.8 |
| 6.6 | 3.88 | 3.90 | 3.93 | -0.14 | 0.10 | 0.18 | 0.79 | 0.69 | 0.65 | -0.01 | -0.02 | 0.02 | 1.984 | 0.179 | 11.97 | 11.2 |
| 6.7 | 3.85 | 4.01 | 4.02 | -0.07 | 0.06 | 0.15 | 0.81 | 0.52 | 0.76 | 0.08 | 0.05 | 0.05 | 1.998 | 0.175 | 11.89 | 11.4 |
| 6.8 | 3.65 | 4.06 | 3.87 | -0.11 | 0.00 | -0.02 | 0.76 | 0.87 | 0.93 | 0.01 | -0.03 | 0.04 | 1.977 | 0.216 | 14.91 | 11.2 |
| 6.9 | 3.78 | 4.09 | 3.89 | -0.17 | 0.08 | 0.01 | 0.62 | 0.79 | 0.82 | 0.03 | 0.01 | -0.01 | 1.988 | 0.187 | 13.07 | 11.3 |
| 7.0 | 4.07 | 4.16 | 4.11 | -0.07 | 0.06 | 0.00 | 0.85 | 1.04 | 0.88 | 0.01 | 0.09 | -0.07 | 2.041 | 0.226 | 16.06 | 12.2 |
| 7.1 | 3.94 | 4.21 | 3.98 | -0.21 | -0.06 | 0.23 | 1.18 | 1.04 | 1.04 | 0.02 | 0.08 | -0.08 | 2.029 | 0.268 | 19.28 | 12.2 |
| 7.2 | 3.90 | 4.10 | 4.03 | -0.28 | 0.01 | 0.13 | 0.87 | 1.14 | 1.01 | -0.02 | -0.02 | -0.07 | 2.018 | 0.250 | 18.25 | 12.0 |
| 7.3 | 3.93 | 4.03 | 4.01 | -0.14 | 0.04 | 0.18 | 0.99 | 1.02 | 1.11 | -0.15 | 0.05 | 0.21 | 2.014 | 0.258 | 19.09 | 12.0 |
| 7.4 | 4.20 | 4.20 | 3.98 | -0.15 | 0.07 | 0.05 | 1.30 | 1.02 | 1.00 | -0.08 | 0.13 | 0.25 | 2.050 | 0.271 | 20.29 | 12.6 |
| 7.5 | 3.90 | 4.48 | 4.35 | -0.12 | -0.14 | -0.01 | 1.07 | 1.18 | 1.09 | -0.14 | 0.12 | -0.01 | 2.077 | 0.268 | 20.36 | 12.9 |
| 7.6 | 4.16 | 4.16 | 4.45 | 0.01 | -0.01 | -0.20 | 1.17 | 1.49 | 1.30 | -0.06 | -0.08 | 0.07 | 2.088 | 0.316 | 24.37 | 13.3 |
| 7.7 | 4.01 | 4.34 | 4.22 | -0.09 | -0.08 | -0.02 | 1.29 | 1.21 | 1.72 | 0.06 | -0.09 | -0.20 | 2.075 | 0.339 | 26.46 | 13.3 |
| 7.8 | 3.92 | 4.14 | 3.68 | -0.17 | 0.10 | 0.17 | 1.48 | 1.68 | 1.41 | -0.01 | 0.07 | 0.19 | 2.014 | 0.377 | 29.83 | 12.7 |
| 7.9 | 3.97 | 4.23 | 4.16 | -0.12 | -0.13 | 0.06 | 1.30 | 1.48 | 1.30 | -0.04 | 0.12 | -0.04 | 2.056 | 0.331 | 26.50 | 13.0 |
| 8.0 | 4.06 | 4.55 | 4.29 | -0.17 | -0.22 | -0.10 | 1.86 | 2.08 | 2.12 | 0.18 | -0.34 | -0.20 | 2.128 | 0.474 | 38.47 | 15.0 |
| 8.1 | 3.90 | 4.24 | 4.10 | -0.33 | 0.00 | 0.32 | 1.27 | 1.64 | 1.27 | -0.12 | -0.02 | 0.12 | 2.048 | 0.340 | 27.94 | 12.9 |
| 8.2 | 4.02 | 4.20 | 3.88 | -0.21 | 0.05 | 0.10 | 1.45 | 1.80 | 1.54 | -0.11 | -0.08 | 0.14 | 2.046 | 0.391 | 32.46 | 13.2 |
| 8.3 | 3.71 | 4.08 | 4.12 | -0.36 | 0.10 | 0.20 | 1.40 | 1.74 | 1.57 | -0.22 | 0.01 | 0.15 | 2.030 | 0.386 | 32.50 | 12.9 |
| 8.4 | 4.22 | 4.07 | 4.13 | -0.23 | 0.04 | -0.11 | 1.40 | 2.28 | 1.92 | -0.19 | 0.02 | 0.31 | 2.084 | 0.447 | 38.05 | 14.2 |
| 8.5 | 4.18 | 4.02 | 4.04 | -0.22 | -0.03 | -0.20 | 1.68 | 1.88 | 1.83 | -0.27 | 0.11 | 0.11 | 2.067 | 0.435 | 37.47 | 13.8 |
| 8.6 | 4.14 | 4.05 | 4.04 | -0.02 | 0.04 | -0.07 | 1.79 | 1.98 | 1.73 | -0.43 | -0.10 | -0.05 | 2.067 | 0.443 | 38.62 | 14.0 |
| 8.7 | 4.29 | 4.16 | 4.26 | 0.07 | 0.02 | -0.07 | 1.60 | 1.66 | 1.75 | -0.10 | -0.04 | 0.04 | 2.097 | 0.399 | 35.14 | 14.0 |
| 8.8 | 4.29 | 4.23 | 4.23 | -0.04 | 0.00 | -0.06 | 1.90 | 2.24 | 2.00 | -0.08 | 0.11 | -0.02 | 2.118 | 0.484 | 43.15 | 14.9 |
| 8.9 | 4.04 | 4.35 | 4.20 | -0.14 | 0.12 | 0.01 | 2.13 | 2.32 | 1.97 | -0.21 | 0.12 | -0.03 | 2.111 | 0.506 | 45.68 | 15.0 |
| 9.0 | 4.31 | 4.05 | 4.51 | 0.07 | -0.13 | -0.03 | 2.00 | 2.29 | 2.23 | -0.12 | 0.00 | 0.02 | 2.132 | 0.510 | 46.51 | 15.3 |
| 9.1 | 4.31 | 4.34 | 4.28 | -0.23 | -0.09 | -0.01 | 2.17 | 2.18 | 2.52 | -0.12 | -0.09 | -0.16 | 2.144 | 0.534 | 49.29 | 15.7 |
| 9.2 | 4.48 | 4.45 | 4.12 | -0.18 | -0.08 | 0.07 | 2.44 | 2.47 | 2.48 | -0.29 | -0.05 | 0.02 | 2.162 | 0.571 | 53.21 | 16.2 |
| 9.3 | 4.22 | 4.39 | 4.09 | -0.13 | 0.04 | 0.19 | 2.45 | 3.12 | 2.33 | -0.46 | 0.03 | -0.01 | 2.146 | 0.613 | 57.83 | 16.4 |
| 9.4 | 4.24 | 3.90 | 4.63 | 0.13 | -0.07 | 0.10 | 2.67 | 3.21 | 2.54 | -0.27 | 0.05 | 0.17 | 2.163 | 0.649 | 61.83 | 17.1 |
| 9.5 | 4.12 | 3.49 | 3.77 | 0.25 | 0.22 | -0.35 | 2.67 | 2.97 | 3.22 | -0.27 | -0.12 | 0.11 | 2.074 | 0.712 | 68.54 | 16.9 |
| 9.6 | 4.05 | 3.86 | 3.87 | 0.19 | -0.11 | -0.02 | 2.72 | 2.55 | 2.68 | -0.19 | 0.12 | -0.18 | 2.081 | 0.636 | 61.89 | 15.9 |
| 9.7 | 4.06 | 4.15 | 3.98 | 0.09 | 0.07 | 0.00 | 2.90 | 3.02 | 2.88 | -0.27 | -0.06 | 0.11 | 2.130 | 0.689 | 67.71 | 17.1 |
| 9.8 | 4.17 | 3.94 | 3.90 | 0.23 | 0.05 | -0.05 | 2.90 | 2.86 | 2.79 | -0.10 | 0.04 | -0.07 | 2.111 | 0.675 | 67.03 | 16.7 |
| 9.9 | 4.02 | 4.09 | 4.09 | 0.08 | -0.01 | -0.03 | 3.14 | 3.37 | 3.01 | -0.03 | -0.05 | -0.12 | 2.148 | 0.739 | 74.16 | 17.8 |
| 10.0 | 4.07 | 3.69 | 4.15 | 0.31 | 0.08 | 0.03 | 3.39 | 3.58 | 3.33 | 0.03 | -0.14 | -0.05 | 2.147 | 0.800 | 81.11 | 18.6 |
| 10.1 | 4.27 | 3.92 | 3.61 | 0.04 | 0.13 | 0.13 | 3.46 | 3.26 | 3.33 | 0.05 | 0.10 | -0.12 | 2.133 | 0.786 | 80.46 | 18.2 |
| 10.2 | 2.98 | 3.81 | 3.77 | -0.25 | -0.11 | -0.02 | 3.50 | 3.72 | 3.10 | 0.08 | -0.05 | 0.04 | 2.054 | 0.838 | 86.61 | 18.2 |
| 10.3 | 3.70 | 3.60 | 4.00 | -0.16 | 0.15 | 0.06 | 3.68 | 3.99 | 3.45 | -0.23 | -0.01 | -0.04 | 2.128 | 0.871 | 90.96 | 19.3 |
| 10.4 | 3.48 | 3.23 | 4.08 | -0.05 | 0.13 | -0.03 | 3.42 | 3.56 | 3.68 | -0.14 | 0.14 | 0.02 | 2.081 | 0.855 | 90.08 | 18.6 |
| 10.5 | 3.53 | 3.72 | 3.91 | 0.12 | -0.02 | 0.06 | 3.80 | 3.70 | 3.94 | 0.01 | 0.13 | -0.02 | 2.127 | 0.897 | 95.41 | 19.6 |
| 10.6 | 3.30 | 3.28 | 3.70 | 0.03 | 0.04 | 0.12 | 3.87 | 4.44 | 4.44 | -0.28 | 0.08 | 0.21 | 2.108 | 1.008 | 108.33 | 21.0 |
| 10.7 | 3.25 | 2.80 | 3.47 | 0.17 | -0.01 | -0.01 | 3.94 | 4.43 | 4.21 | -0.06 | -0.11 | 0.20 | 2.054 | 1.021 | 110.73 | 20.8 |
| 10.8 | 3.04 | 2.91 | 2.86 | 0.06 | 0.17 | 0.02 | 4.31 | 4.05 | 4.60 | 0.10 | 0.13 | -0.02 | 2.020 | 1.069 | 117.03 | 21.3 |
| 10.9 | 2.76 | 2.39 | 3.13 | -0.07 | 0.17 | 0.00 | 3.93 | 4.32 | 4.32 | -0.31 | 0.06 | 0.07 | 1.973 | 1.063 | 117.39 | 20.8 |
| 11.0 | 2.81 | 2.48 | 2.64 | 0.15 | -0.19 | -0.10 | 4.09 | 4.22 | 5.27 | -0.20 | 0.13 | -0.02 | 1.987 | 1.140 | 127.06 | 22.2 |
| 11.1 | 2.47 | 2.52 | 2.29 | -0.08 | -0.06 | 0.03 | 4.34 | 4.25 | 4.39 | -0.13 | 0.14 | -0.11 | 1.922 | 1.126 | 126.65 | 21.6 |
| 11.2 | 2.23 | 2.30 | 1.89 | 0.03 | 0.04 | -0.10 | 4.13 | 4.50 | 4.50 | -0.23 | 0.07 | 0.08 | 1.872 | 1.168 | 132.64 | 22.1 |
| 11.3 | 2.23 | 2.00 | 1.93 | 0.16 | -0.05 | 0.04 | 4.21 | 3.98 | 4.34 | -0.22 | 0.16 | -0.16 | 1.831 | 1.140 | 130.54 | 21.4 |
| 11.4 | 2.20 | 2.09 | 1.96 | 0.18 | -0.10 | 0.06 | 3.95 | 4.19 | 4.13 | -0.21 | -0.01 | -0.18 | 1.826 | 1.119 | 129.35 | 21.0 |
| 11.5 | 2.15 | 2.01 | 1.72 | 0.06 | 0.01 | 0.16 | 3.91 | 4.10 | 4.25 | -0.18 | -0.02 | 0.03 | 1.801 | 1.134 | 132.23 | 21.2 |
| 11.6 | 2.23 | 1.92 | 1.80 | 0.17 | -0.02 | 0.00 | 4.24 | 3.97 | 4.10 | -0.10 | 0.17 | -0.05 | 1.808 | 1.134 | 133.38 | 21.2 |
| 11.7 | 1.95 | 1.84 | 1.49 | 0.27 | -0.08 | -0.05 | 4.25 | 4.01 | 4.07 | -0.12 | 0.13 | -0.02 | 1.765 | 1.165 | 138.17 | 21.6 |
| 11.8 | 1.83 | 1.74 | 1.66 | 0.15 | -0.14 | 0.04 | 4.02 | 4.08 | 3.70 | -0.02 | 0.09 | -0.06 | 1.739 | 1.132 | 135.39 | 20.8 |
| 11.9 | 1.59 | 1.54 | 1.85 | -0.03 | -0.17 | -0.05 | 4.08 | 4.01 | 4.16 | -0.09 | -0.14 | 0.10 | 1.742 | 1.172 | 141.33 | 21.7 |
| 12.0 | 1.57 | 1.77 | 1.68 | 0.28 | -0.07 | 0.03 | 4.07 | 4.02 | 3.89 | -0.17 | -0.03 | 0.15 | 1.732 | 1.152 | 140.13 | 21.2 |
| 12.1 | 1.80 | 1.56 | 1.78 | 0.23 | -0.01 | 0.04 | 4.03 | 4.02 | 4.06 | 0.03 | -0.01 | 0.14 | 1.747 | 1.156 | 141.75 | 21.4 |
| 12.2 | 1.51 | 1.48 | 1.34 | 0.28 | 0.01 | -0.08 | 4.12 | 4.12 | 4.11 | 0.02 | 0.06 | -0.09 | 1.704 | 1.208 | 149.33 | 22.3 |
| 12.3 | 1.41 | 1.54 | 1.64 | 0.20 | -0.01 | -0.04 | 4.22 | 4.13 | 3.95 | 0.00 | 0.02 | 0.13 | 1.719 | 1.192 | 148.66 | 22.0 |
| 12.4 | 1.17 | 1.39 | 1.30 | 0.25 | -0.04 | -0.09 | 4.29 | 4.50 | 4.49 | 0.23 | 0.00 | 0.10 | 1.717 | 1.289 | 161.99 | 24.1 |
| 12.5 | 1.28 | 1.06 | 1.29 | -0.09 | -0.04 | 0.00 | 4.07 | 4.16 | 4.06 | 0.09 | -0.06 | 0.06 | 1.657 | 1.237 | 156.71 | 22.8 |
| 12.6 | 1.28 | 1.08 | 1.15 | 0.18 | -0.13 | -0.29 | 4.17 | 4.40 | 4.35 | 0.04 | 0.04 | 0.06 | 1.679 | 1.283 | 163.89 | 24.0 |
| 12.7 | 0.95 | 0.79 | 0.86 | 0.23 | -0.13 | -0.24 | 4.24 | 4.33 | 4.25 | -0.19 | -0.09 | 0.13 | 1.616 | 1.322 | 170.15 | 24.8 |
| 12.8 | 0.79 | 0.70 | 0.82 | 0.34 | -0.09 | -0.19 | 4.11 | 4.30 | 4.59 | 0.15 | 0.00 | -0.20 | 1.608 | 1.347 | 174.81 | 25.5 |
| 12.9 | 0.79 | 0.45 | 0.65 | 0.15 | -0.09 | -0.11 | 4.21 | 4.14 | 4.40 | 0.16 | -0.32 | -0.16 | 1.568 | 1.354 | 177.01 | 25.6 |
| 13.0 | 0.67 | 0.23 | 0.26 | 0.12 | 0.13 | 0.03 | 4.30 | 4.23 | 4.43 | 0.24 | -0.10 | -0.04 | 1.537 | 1.405 | 185.13 | 26.9 |
| 13.1 | 0.12 | 0.22 | 0.22 | 0.01 | -0.02 | -0.10 | 4.17 | 3.98 | 3.99 | 0.25 | -0.14 | -0.05 | 1.456 | 1.391 | 184.63 | 26.9 |
| 13.2 | 0.24 | 0.34 | 0.18 | 0.12 | -0.02 | -0.02 | 4.01 | 4.08 | 4.14 | 0.16 | 0.02 | -0.09 | 1.472 | 1.384 | 185.15 | 26.7 |
| 13.3 | -0.05 | -0.12 | -0.10 | 0.04 | -0.01 | 0.10 | 3.84 | 4.05 | 3.91 | 0.08 | -0.06 | -0.07 | 1.387 | 1.418 | 191.21 | 28.0 |
| 13.4 | 0.09 | -0.24 | -0.06 | 0.00 | -0.01 | -0.10 | 3.81 | 3.96 | 3.94 | 0.19 | -0.23 | -0.02 | 1.385 | 1.409 | 191.37 | 27.8 |
| 13.5 | -0.18 | -0.20 | 0.02 | -0.03 | 0.10 | -0.06 | 3.73 | 3.61 | 3.83 | 0.12 | -0.10 | 0.02 | 1.343 | 1.387 | 189.78 | 27.5 |
| 14.0 | -0.51 | -0.87 | -0.54 | 0.09 | 0.09 | -0.01 | 3.49 | 3.28 | 3.37 | 0.00 | -0.14 | -0.21 | 1.183 | 1.429 | 202.73 | 30.5 |
| 14.5 | -0.87 | -0.95 | -0.94 | -0.01 | 0.09 | 0.08 | 2.72 | 2.55 | 2.74 | 0.08 | 0.23 | 0.06 | 0.976 | 1.368 | 201.10 | 32.6 |
| 15.0 | -0.91 | -0.89 | -1.00 | 0.05 | -0.05 | -0.09 | 2.23 | 2.15 | 2.25 | 0.03 | 0.04 | 0.05 | 0.856 | 1.291 | 196.28 | 33.0 |
| 15.5 | -0.83 | -0.78 | -0.80 | 0.03 | 0.03 | 0.04 | 1.74 | 1.63 | 1.70 | -0.01 | -0.03 | 0.03 | 0.731 | 1.157 | 181.76 | 32.6 |
| 16.0 | -0.70 | -0.66 | -0.65 | -0.05 | -0.03 | -0.06 | 1.42 | 1.40 | 1.40 | 0.02 | 0.03 | 0.00 | 0.666 | 1.056 | 171.24 | 31.5 |
| 16.5 | -0.45 | -0.51 | -0.49 | 0.01 | -0.02 | 0.04 | 1.25 | 1.16 | 1.16 | -0.03 | -0.03 | 0.00 | 0.633 | 0.940 | 157.13 | 28.7 |
| 17.0 | -0.35 | -0.32 | -0.36 | 0.00 | 0.03 | 0.01 | 1.03 | 1.02 | 1.07 | -0.02 | 0.01 | 0.02 | 0.614 | 0.847 | 145.97 | 26.1 |
| 17.5 | -0.19 | -0.20 | -0.21 | 0.01 | -0.03 | -0.01 | 0.96 | 0.93 | 0.95 | 0.02 | 0.02 | -0.01 | 0.619 | 0.764 | 135.54 | 22.7 |
| 18.0 | -0.11 | -0.08 | -0.09 | 0.01 | 0.00 | 0.04 | 0.93 | 0.90 | 0.87 | 0.01 | 0.03 | 0.04 | 0.638 | 0.707 | 129.07 | 19.9 |
| 18.5 | -0.03 | -0.03 | -0.01 | 0.00 | 0.01 | 0.02 | 0.86 | 0.88 | 0.85 | 0.00 | 0.01 | 0.00 | 0.649 | 0.666 | 124.80 | 17.9 |
| 19.0 | -0.01 | -0.03 | -0.02 | 0.00 | -0.01 | 0.00 | 0.90 | 0.84 | 0.88 | 0.03 | 0.01 | 0.02 | 0.655 | 0.668 | 128.65 | 17.8 |
| 19.5 | 0.00 | 0.00 | 0.00 | 0.02 | 0.01 | -0.01 | 0.77 | 0.79 | 0.79 | -0.02 | 0.02 | 0.00 | 0.626 | 0.627 | 123.91 | 17.5 |
| 20.0 | 0.02 | 0.02 | 0.04 | 0.03 | -0.01 | 0.00 | 0.72 | 0.72 | 0.72 | 0.01 | 0.00 | 0.03 | 0.612 | 0.589 | 119.36 | 16.9 |
| 20.5 | 0.06 | 0.03 | 0.07 | -0.01 | 0.01 | 0.00 | 0.73 | 0.72 | 0.73 | 0.01 | -0.01 | 0.00 | 0.625 | 0.581 | 120.66 | 16.0 |
| 21.0 | 0.04 | 0.05 | 0.06 | 0.00 | -0.01 | 0.02 | 0.69 | 0.65 | 0.67 | 0.01 | 0.03 | 0.00 | 0.602 | 0.558 | 118.79 | 16.3 |
| 21.5 | 0.03 | 0.05 | 0.04 | 0.02 | -0.02 | -0.02 | 0.66 | 0.62 | 0.64 | 0.01 | 0.02 | 0.00 | 0.585 | 0.548 | 119.36 | 16.8 |
| 22.0 | 0.02 | 0.03 | 0.03 | 0.02 | -0.01 | -0.01 | 0.56 | 0.54 | 0.54 | 0.02 | 0.00 | 0.01 | 0.534 | 0.509 | 113.46 | 18.2 |
| 22.5 | 0.05 | 0.05 | 0.05 | 0.00 | -0.02 | 0.00 | 0.47 | 0.45 | 0.45 | 0.01 | -0.01 | -0.01 | 0.504 | 0.452 | 102.99 | 18.3 |
| 23.0 | 0.09 | 0.10 | 0.10 | 0.01 | 0.00 | -0.01 | 0.40 | 0.38 | 0.37 | 0.02 | -0.01 | 0.01 | 0.497 | 0.386 | 90.05 | 16.8 |
| 23.5 | 0.13 | 0.15 | 0.15 | 0.01 | 0.00 | 0.00 | 0.34 | 0.33 | 0.35 | 0.02 | -0.01 | 0.00 | 0.508 | 0.335 | 79.75 | 14.9 |
| 24.0 | 0.19 | 0.20 | 0.20 | 0.00 | 0.00 | 0.01 | 0.33 | 0.31 | 0.31 | 0.01 | 0.00 | 0.00 | 0.533 | 0.294 | 71.61 | 12.5 |
| 24.5 | 0.24 | 0.22 | 0.22 | 0.00 | 0.00 | 0.00 | 0.30 | 0.28 | 0.29 | 0.01 | 0.00 | 0.00 | 0.545 | 0.269 | 66.70 | 11.4 |

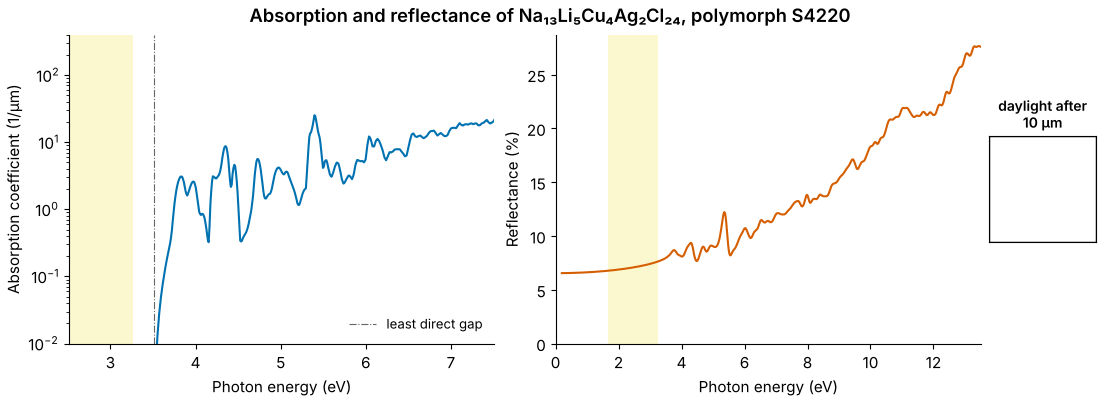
The absorption coefficient of the mean permittivity (left), and the reflectance face on as a mean over polarisations, smoothed by 0.05 eV (middle), moved up by 1.43 eV to HSE06's gap. Yellow marks the visible range. The square is the colour of daylight after 10 µm of the crystal, with no loss to reflection.

Daylight that has passed 10 µm of the crystal has the CIELAB coordinates L* 100, a* 0, b* 0, which is colourless. With no shift it has L* 72, a* 54, b* 99, which is orange. Daylight and the eye are the CIE's standards, D65 and the observer of 1931. Excitons, which are left out, absorb below the gap, and so could colour it.

These are the most prominent peaks of the mean ε₂ between bands below 14 eV, after smoothing by 0.1 eV. The shares are those of the transitions within 0.25 eV of each, by the shells on which they start and end.

| Energy (eV) | ε₂ | Largest shares |
| --- | --- | --- |
| 4.34 | 0.35 | Cu d → Cl p 23%, Cu d → Cu s 20% and Cu d → Ag s 14% |
| 5.40 | 0.73 | Cu d → Cu s 25%, Cu d → Cl p 20% and Cu d → Cu p 14% |
| 11.04 | 4.37 | Cl p → Cl p 15%, Cl p → Na s 13% and Cl p → Cl s 10% |

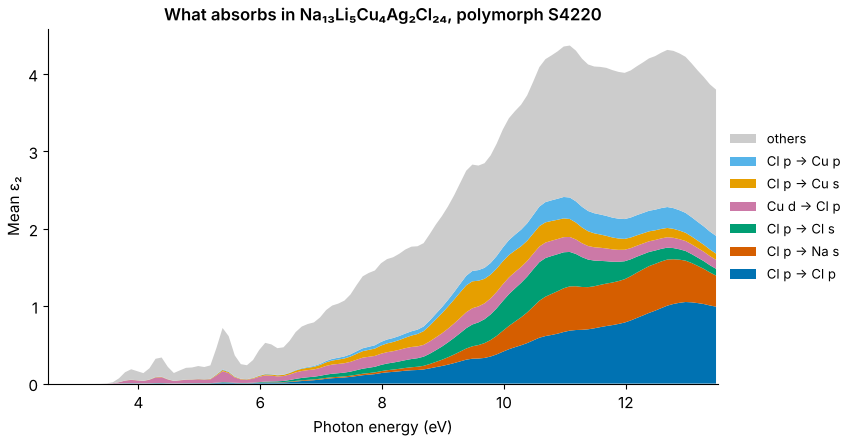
The mean ε₂, moved up by 1.43 eV to HSE06's gap, smoothed by 0.1 eV and split by the shells on which its transitions start and end. The shares are those at the coarser mesh's points, by the states' weights in the atoms' spheres.

#### Energy loss and films

A fast electron loses energy in proportion to −Im(1/ε), which peaks at a plasmon, where ε₁ passes through zero. A peak at which ε₁ stays far from zero comes from transitions between bands, and the main plasmon can lie above the range shown. Local fields, which are left out, move such peaks, and transitions above 30 eV count here only by their static part. The curve is highest near the end of its range, and isn't reliable there, since local fields can damp such a rise strongly and the calculated bands are running out.

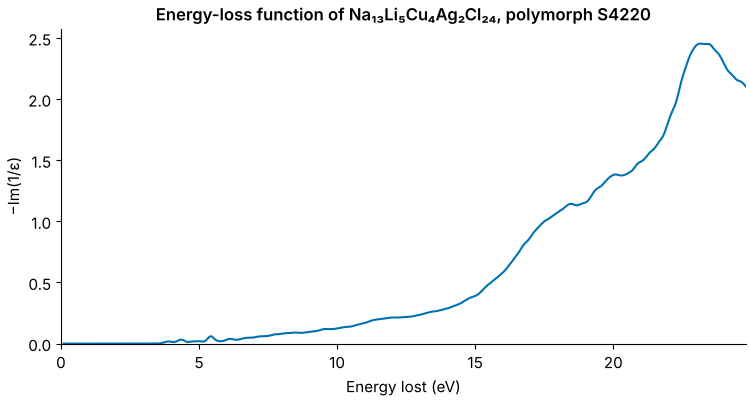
The loss function of the mean permittivity, as fast electrons would see it at small angles, moved up by 1.43 eV to HSE06's gap, smoothed by 0.1 eV.

| Peak (eV) | −Im(1/ε) | ε₁ there | ε₂ there |
| --- | --- | --- | --- |
| 23.16 | 2.45 | 0.12 | 0.37 |

A free-standing film of thickness d passes the share |(1 − r²) e^(iδ) / (1 − r² e^(2iδ))|² of the light, with r = (√ε − 1)/(√ε + 1) and δ = 2π √ε d/λ. The table gives it in %, for the mean permittivity.

| Wavelength (nm) | 50 nm | 200 nm | 1000 nm |
| --- | --- | --- | --- |
| 193 | 65.2 | 20.2 | 0.1 |
| 248 | 68.9 | 41.4 | 1.7 |
| 355 | 72.7 | 100.0 | 98.9 |
| 405 | 75.0 | 83.6 | 78.3 |
| 486 | 78.9 | 76.3 | 96.3 |
| 589 | 83.3 | 92.8 | 91.6 |
| 656 | 85.6 | 99.5 | 89.5 |
| 1064 | 93.4 | 79.9 | 91.5 |
| 1550 | 96.7 | 77.5 | 91.9 |
| 2500 | 98.7 | 85.5 | 80.7 |

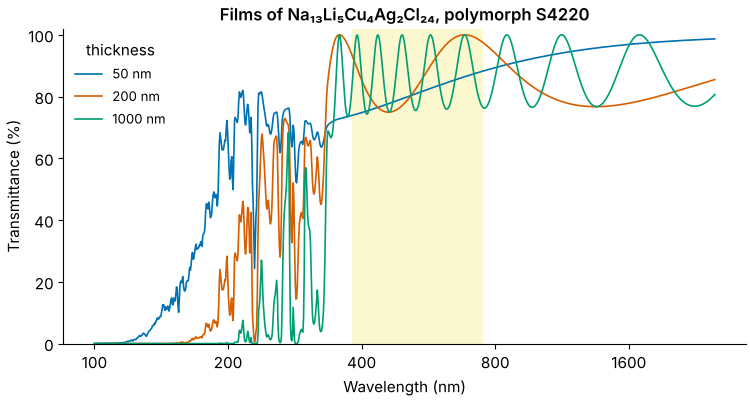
The transmittance of free-standing films of fine grains, with their interference fringes, moved up by 1.43 eV to HSE06's gap. Yellow marks the visible range.

#### Refractive index

Under the gap the principal indices are the roots of the tensor's eigenvalues, and the birefringence is the greatest less the least. The lattice's part, which lowers the index in the infrared, is left out.

| Wavelength (nm) | Least | Middle | Greatest | Mean | Birefringence |
| --- | --- | --- | --- | --- | --- |
| 405 | 1.732 | 1.743 | 1.778 | 1.751 | 0.046 |
| 486 | 1.714 | 1.723 | 1.747 | 1.728 | 0.033 |
| 589 | 1.702 | 1.710 | 1.729 | 1.714 | 0.028 |
| 656 | 1.697 | 1.705 | 1.723 | 1.708 | 0.026 |
| 1064 | 1.685 | 1.693 | 1.707 | 1.695 | 0.022 |
| 1550 | 1.681 | 1.689 | 1.703 | 1.691 | 0.021 |
| 2500 | 1.680 | 1.687 | 1.700 | 1.689 | 0.021 |
| 5000 | 1.679 | 1.686 | 1.699 | 1.688 | 0.020 |

The Abbe number is (n₅₈₉ − 1)/(n₄₈₆ − n₆₅₆) = 0.7138/0.01969 = 36. Infrared phonons and excitons, which are missing, would both lower it.

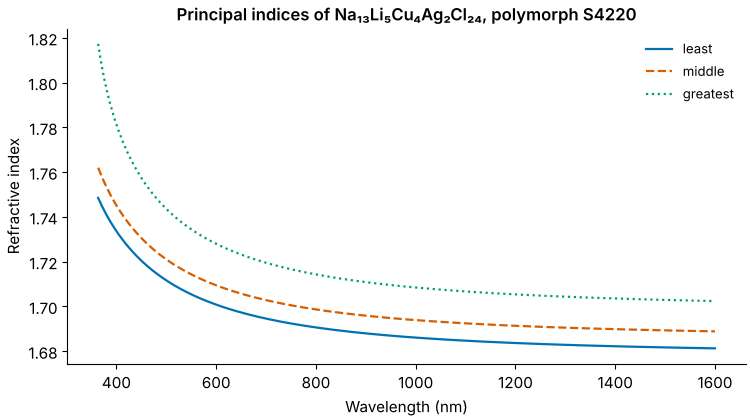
The three principal refractive indices where the crystal doesn't absorb by direct transitions, moved up by 1.43 eV to HSE06's gap. The lattice's part is left out.

Up to 2.63 eV the mean permittivity fits Sellmeier's form n² = 2.0171 + 0.8309 λ²/(λ² − 0.03369), with λ in µm, and misses by 8.0e-05 as a root mean square. From it come the group index, n − λ dn/dλ, and the dispersion of the group velocity, λ³/(2πc²) d²n/dλ². The lattice's part, which turns the dispersion negative in the infrared, is left out.

| Wavelength (nm) | Index | Group index | Dispersion (fs²/mm) |
| --- | --- | --- | --- |
| 486 | 1.728 | 1.821 | 290 |
| 589 | 1.714 | 1.772 | 205 |
| 656 | 1.708 | 1.753 | 172 |
| 1064 | 1.695 | 1.711 | 91 |
| 1550 | 1.691 | 1.698 | 59 |
| 2500 | 1.689 | 1.692 | 36 |

#### Excitons

The gap is indirect, so this is the exciton between the two band edges, and not the one that light makes directly. The band structure's run gave the edges' curvatures along x, y and z, as inverse masses in units of the free electron's: 0.115, 0.037, 0.073 for holes and 1.459, 1.669, 1.554 for electrons. Their means are 0.075 and 1.561, so the reduced mass is μ = 1/(0.075 + 1.561) = 0.611. With the electronic permittivity ε = 2.85, the hydrogen model binds an exciton by 13.606 eV × μ/ε² = 1026 meV, at a radius of 0.529 Å × ε/μ = 2.5 Å. That radius is under 8 Å, the least at which the model is trusted here, so the number only says that the exciton is tightly bound.

#### As a solar absorber

A film of thickness d with a mirror behind it absorbs the share 1 − exp(−2αd) of each energy in the standard spectrum AM1.5G (ASTM G173, 1000 W/m²), which gives its short-circuit current J. Its dark current is taken as the emission of a perfect absorber with its gap of 3.4862 eV, without spin–orbit coupling, at 300 K: J₀ = 2πq (kT)³ (x² + 2x + 2) exp(−x)/(h³c²) = 1.37e-52 mA/cm², with q the electron's charge and x the gap over kT. So a weak edge lowers the current, and isn't allowed to raise the open-circuit voltage, V = kT ln(J/J₀ + 1)/q. The efficiency is the greatest power on the diode's curve, J × V × the fill factor, over the sunlight's. All the sunlight above the gap would give 0.5 mA/cm² and 1.3%, which is Shockley and Queisser's limit. Defects, reflection and transport are left out.

| Thickness (nm) | J (mA/cm²) | Share of the light above the gap (%) | V (V) | Fill factor | Efficiency (%) |
| --- | --- | --- | --- | --- | --- |
| 50 | 0.03 | 7 | 2.997 | 0.951 | 0.1 |
| 100 | 0.06 | 12 | 3.012 | 0.951 | 0.2 |
| 200 | 0.09 | 20 | 3.026 | 0.951 | 0.3 |
| 500 | 0.15 | 33 | 3.039 | 0.951 | 0.4 |
| 1000 | 0.19 | 42 | 3.045 | 0.951 | 0.6 |
| 2000 | 0.23 | 51 | 3.049 | 0.951 | 0.7 |
| 5000 | 0.28 | 62 | 3.055 | 0.951 | 0.8 |

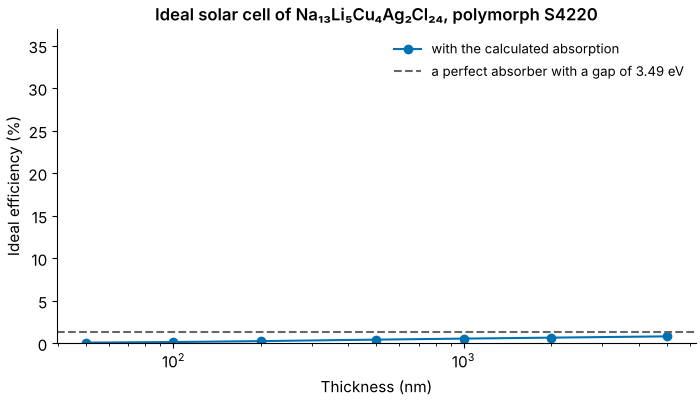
An ideal solar cell's efficiency against the film's thickness, with two passes of the light and a perfect absorber's dark current.

#### Error bars

Each value was found again from the coarser mesh's spectrum, and with the gap raised by its own error bar. Its error bar is the root of the sum of the two changes' squares. That covers the sampling of the Brillouin zone alone, and not along a₃, where both meshes have the same count. The last column has each value with r²SCAN+rVV10's own gap, and so shows how much it hangs on the functional. Neither covers excitons, local fields or the lattice's motion.

|  | Finer mesh | Coarser mesh | Gap raised by its error bar | ± | With no shift |
| --- | --- | --- | --- | --- | --- |
| Mean electronic permittivity after the shift | 2.848 | 2.847 | 2.847 | 0.002 | 3.141 |
| Least principal permittivity | 2.817 | 2.814 | 2.815 | 0.003 | 3.094 |
| Greatest principal permittivity | 2.885 | 2.884 | 2.884 | 0.002 | 3.201 |
| Mean index at 589 nm | 1.7138 | 1.7134 | 1.7134 | 0.0006 | – |
| Birefringence at 589 nm without local fields | 0.0275 | 0.0279 | 0.0274 | 0.0003 | – |
| Abbe number | 36.3 | 36.2 | 36.4 | 0.1 | – |
| Energy at which absorption first reaches 1 per µm (eV) | 3.745 | 3.756 | 3.753 | 0.012 | 2.335 |
| Absorption 0.5 eV above the least direct gap (1/µm) | 1.76 | 2.07 | 1.76 | 0.31 | 1.11 |
| Absorption 1 eV above the least direct gap (1/µm) | 0.69 | 0.80 | 0.43 | 0.28 | 0.25 |
| Ideal solar efficiency of a 500 nm film (%) | 0.44 | 0.47 | 0.42 | 0.03 | 10.08 |
| Ideal solar efficiency of a 2 µm film (%) | 0.67 | 0.77 | 0.65 | 0.10 | 14.93 |
| Solar limit of a perfect absorber with the same gap (%) | 1.34 | 1.34 | 1.31 | 0.03 | 21.64 |
| Reflectance at 589 nm (%) | 6.92 | 6.91 | 6.91 | 0.01 | 8.70 |

The error bar of HSE06's gaps is the 0.0071 eV between its two meshes, and covers the mesh alone.

#### Limits

The shift rests on HSE06. Another hybrid can give another gap, which the error bars don't cover.

The exciton's radius is too small for the hydrogen model, so its binding is only a rough size.

Local fields differ between the axes, so they can change the birefringence by far more than its error bar here. A self-consistent response to a field includes them, and this spectrum doesn't.

HSE06's gap may not have fully settled, since a run with more cycles gives a slightly different one. The error bars don't cover that.



Further known sources of error: the limited number of empty bands; the electrons' incomplete convergence.

## Carrier masses of Na13Li5Cu4Ag2Cl24 (S4220)

The bands are VASP's, in r²SCAN, with a Hubbard U where the polymorph has one.

The values are those of state S4220, which stands for the polymorph.

### The bands

The cell, in Å, is the one relaxed in r²SCAN+rVV10, with 48 atoms. Tensors below are in its Cartesian frame, directions in square brackets are the nearest short multiples of its vectors, within 8°, and k-points are fractions of its reciprocal vectors.

```
   10.1728     0.0232    -0.0082
   -3.7130     9.5390    -0.0280
   -2.7555    -4.9148     9.9848
```

The density was found in r²SCAN without spin–orbit coupling, in VASP, with plane waves to 500 eV on a 3×3×3 mesh. rVV10, which serves the forces, is left out.

VASP printed these iterations, with the energy, its change and the residuals:

```
       N       E                     dE             d eps       ncg     rms          rms(c)
DAV:   1    -0.374753151047E+03   -0.37475E+03   -0.11200E+01  8880   0.190E+01    0.713E+00
DAV:   2    -0.374472847706E+03    0.28030E+00   -0.44087E+00  9060   0.177E+01    0.450E+00
DAV:   3    -0.374424776435E+03    0.48071E-01   -0.84747E-01  8925   0.624E+00    0.229E+00
DAV:   4    -0.374431764419E+03   -0.69880E-02   -0.19985E-01  9870   0.203E+00    0.115E+00
DAV:   5    -0.374428979395E+03    0.27850E-02   -0.56733E-02  9570   0.120E+00    0.441E-01
DAV:   6    -0.374427237978E+03    0.17414E-02   -0.11794E-02 10215   0.623E-01    0.179E-01
DAV:   7    -0.374426578918E+03    0.65906E-03   -0.19545E-03  9060   0.194E-01    0.115E-01
DAV:   8    -0.374425944924E+03    0.63399E-03   -0.62028E-04  7170   0.149E-01    0.520E-02
DAV:   9    -0.374425842608E+03    0.10232E-03   -0.13289E-04  5460   0.852E-02    0.271E-02
DAV:  10    -0.374425808465E+03    0.34142E-04   -0.55565E-05  4455   0.537E-02    0.166E-02
DAV:  11    -0.374425765290E+03    0.43175E-04   -0.72867E-05  5040   0.512E-02    0.885E-03
DAV:  12    -0.374425762066E+03    0.32243E-05   -0.73334E-05  4305   0.400E-02
   1 F= -.37442576E+03 E0= -.37442576E+03  d E =-.816989E-82
```

Transport needs the bands' slopes within a few kT of each edge, which a uniform mesh smooths over where a valley is narrow. So the levels were found on a 6×6×4 mesh, and its spacing was then halved, up to three times, wherever a band bends sharply near an edge. That gave 119 distinct k-points, 76 of them on the uniform mesh. 13 valence and 3 conduction bands come within 1.2 eV of the edges, and BoltzTraP2 fitted each by a Fourier series that reaches 96 Å in real space. The density, the levels and the fit took 2051 s on 60 CPUs (Intel Xeon).

These are the levels in eV that VASP returned at those k-points, beginning with the nearest to either edge. V1 is the highest valence level and C1 the lowest conduction level.

| k | V3 | V2 | V1 | C1 | C2 | C3 |
| --- | --- | --- | --- | --- | --- | --- |
| (0.5, 0.5, 0.5) | 2.5714 | 2.6710 | 2.8393 | 5.2743 | 5.5999 | 6.1555 |
| (0, 0, 0) | 2.5874 | 2.7091 | 2.8088 | 4.9141 | 5.6444 | 6.2705 |
| (0.5, 0.333, 0.5) | 2.5700 | 2.6738 | 2.8375 | 5.2815 | 5.5929 | 6.1418 |
| (0.333, −0.333, 0.5) | 2.5747 | 2.6735 | 2.8357 | 5.2558 | 5.6020 | 6.1052 |
| (0.333, −0.167, 0.5) | 2.5728 | 2.6772 | 2.8342 | 5.2525 | 5.5859 | 6.0555 |
| (0.5, 0.333, −0.25) | 2.5728 | 2.6812 | 2.8341 | 5.2487 | 5.5859 | 6.2406 |
| (0.5, 0.167, 0.5) | 2.5673 | 2.6790 | 2.8338 | 5.2940 | 5.5785 | 6.1114 |
| (0.5, 0.167, −0.25) | 2.5736 | 2.6824 | 2.8334 | 5.2522 | 5.5711 | 6.2351 |
| (0.333, −0.167, 0.25) | 2.5758 | 2.6827 | 2.8333 | 5.1851 | 5.5868 | 6.2052 |
| (0.333, 0.5, 0.5) | 2.5751 | 2.6749 | 2.8327 | 5.2778 | 5.6159 | 6.1703 |
| (0.5, 0.5, 0.25) | 2.5696 | 2.6841 | 2.8321 | 5.2531 | 5.5860 | 6.2198 |
| (0.5, 0, 0.5) | 2.5661 | 2.6814 | 2.8319 | 5.2988 | 5.5718 | 6.0945 |
| (0.333, 0, 0.25) | 2.5767 | 2.6838 | 2.8312 | 5.2349 | 5.5825 | 6.1797 |
| (0.333, −0.333, 0.25) | 2.5732 | 2.6848 | 2.8309 | 5.1941 | 5.5958 | 6.2348 |
| (0.5, 0, 0.25) | 2.5712 | 2.6865 | 2.8302 | 5.2515 | 5.5645 | 6.2075 |
| (0.333, 0, 0.5) | 2.5713 | 2.6818 | 2.8296 | 5.2651 | 5.5863 | 6.0643 |
| (0.5, 0.333, 0.25) | 2.5673 | 2.6885 | 2.8286 | 5.2564 | 5.5776 | 6.1936 |
| (0.333, 0.333, 0.5) | 2.5734 | 2.6798 | 2.8285 | 5.2942 | 5.6164 | 6.1784 |
| (0.5, 0, 0) | 2.5759 | 2.6926 | 2.8279 | 5.2219 | 5.5479 | 6.3205 |
| (0.167, −0.167, 0.5) | 2.5826 | 2.6788 | 2.8274 | 5.2135 | 5.6106 | 6.0098 |
| (0.5, 0.167, 0.25) | 2.5681 | 2.6897 | 2.8273 | 5.2512 | 5.5711 | 6.1871 |
| (0.333, 0.167, 0.5) | 2.5716 | 2.6831 | 2.8268 | 5.2848 | 5.6027 | 6.1212 |
| (0.333, 0.5, −0.25) | 2.5776 | 2.6846 | 2.8268 | 5.2631 | 5.6042 | 6.1995 |
| (0.5, 0.167, 0) | 2.5739 | 2.6943 | 2.8264 | 5.2185 | 5.5610 | 6.3101 |
| (0.333, 0.167, 0.25) | 2.5750 | 2.6872 | 2.8263 | 5.2877 | 5.5927 | 6.1864 |
| (0.333, 0.5, 0.25) | 2.5716 | 2.6884 | 2.8263 | 5.2498 | 5.6038 | 6.2433 |
| (0.333, −0.333, −0.25) | 2.5737 | 2.6885 | 2.8262 | 5.2171 | 5.5850 | 6.1433 |
| (0.333, 0.333, −0.25) | 2.5795 | 2.6851 | 2.8256 | 5.2632 | 5.6095 | 6.2462 |
| (0.167, 0, 0.5) | 2.5818 | 2.6820 | 2.8249 | 5.2123 | 5.6061 | 6.0017 |
| (0.167, 0, 0.25) | 2.5846 | 2.6874 | 2.8246 | 5.1287 | 5.6173 | 6.1305 |
| (0.5, 0.333, 0) | 2.5700 | 2.6972 | 2.8245 | 5.2243 | 5.5728 | 6.2923 |
| (0.5, 0.5, 0) | 2.5682 | 2.6984 | 2.8240 | 5.2321 | 5.5732 | 6.2846 |
| (0.167, −0.333, 0.5) | 2.5827 | 2.6803 | 2.8238 | 5.2415 | 5.6363 | 6.1022 |
| (0.333, 0.333, 0.25) | 2.5725 | 2.6897 | 2.8237 | 5.2939 | 5.6045 | 6.2206 |
| (0.333, 0.167, −0.25) | 2.5775 | 2.6895 | 2.8236 | 5.2082 | 5.6004 | 6.2347 |
| (0.167, −0.167, 0.25) | 2.5819 | 2.6898 | 2.8235 | 5.0834 | 5.6224 | 6.1785 |
| (0.333, −0.167, −0.25) | 2.5717 | 2.6933 | 2.8233 | 5.1591 | 5.5816 | 6.1406 |
| (0.333, 0, 0) | 2.5787 | 2.6967 | 2.8232 | 5.1348 | 5.5816 | 6.3050 |
| (0, 0, 0.5) | 2.5871 | 2.6818 | 2.8227 | 5.1915 | 5.6132 | 5.9690 |
| (0.333, 0.167, 0) | 2.5804 | 2.6946 | 2.8224 | 5.2214 | 5.5852 | 6.2929 |
| (0.333, 0, −0.25) | 2.5737 | 2.6938 | 2.8219 | 5.1506 | 5.5918 | 6.1860 |
| (0.333, −0.167, 0) | 2.5745 | 2.6998 | 2.8219 | 5.1008 | 5.5839 | 6.2933 |
| (0.083, 0, 0) | 2.5866 | 2.7080 | 2.8101 | 4.9326 | 5.6399 | 6.2731 |
| (0.333, −0.333, 0) | 2.5723 | 2.7009 | 2.8206 | 5.1555 | 5.5840 | 6.2697 |
| (0.167, 0.167, 0.25) | 2.5854 | 2.6886 | 2.8204 | 5.2345 | 5.6270 | 6.1352 |
| (0.333, 0.333, 0) | 2.5782 | 2.6961 | 2.8202 | 5.2665 | 5.5971 | 6.2784 |
| (0.333, 0.5, 0) | 2.5742 | 2.6992 | 2.8196 | 5.2362 | 5.5922 | 6.2670 |
| (0.167, 0, 0.125) | 2.5850 | 2.6971 | 2.8194 | 5.0407 | 5.6220 | 6.2328 |
| (0, 0.167, 0.5) | 2.5866 | 2.6842 | 2.8192 | 5.2050 | 5.6340 | 6.0208 |
| (0.167, 0.167, 0.5) | 2.5811 | 2.6866 | 2.8190 | 5.2354 | 5.6331 | 6.0762 |
| (0.167, −0.083, 0.125) | 2.5833 | 2.6986 | 2.8189 | 5.0106 | 5.6217 | 6.2498 |
| (0.25, 0, 0) | 2.5815 | 2.7007 | 2.8185 | 5.0568 | 5.6065 | 6.2919 |
| (0.167, 0.5, 0.5) | 2.5819 | 2.6850 | 2.8183 | 5.2761 | 5.6576 | 6.1927 |
| (0.167, −0.333, 0.25) | 2.5801 | 2.6937 | 2.8182 | 5.1454 | 5.6363 | 6.2259 |
| (0.25, −0.083, 0) | 2.5794 | 2.7023 | 2.8182 | 5.0316 | 5.6045 | 6.2896 |
| (0.167, −0.167, −0.25) | 2.5824 | 2.6942 | 2.8179 | 5.1098 | 5.6079 | 6.0947 |
| (0.083, −0.083, 0) | 2.5859 | 2.7083 | 2.8100 | 4.9356 | 5.6379 | 6.2680 |
| (0.167, −0.167, 0.125) | 2.5818 | 2.7001 | 2.8176 | 5.0158 | 5.6230 | 6.2603 |
| (0.25, −0.167, 0) | 2.5777 | 2.7032 | 2.8176 | 5.0386 | 5.6022 | 6.2781 |
| (0.167, −0.333, −0.25) | 2.5851 | 2.6906 | 2.8175 | 5.2202 | 5.6196 | 6.1220 |
| (0, 0.083, 0) | 2.5877 | 2.7088 | 2.8085 | 4.9359 | 5.6451 | 6.2638 |
| (0.25, −0.25, 0) | 2.5769 | 2.7035 | 2.8170 | 5.0755 | 5.6007 | 6.2630 |
| (0.25, −0.167, −0.125) | 2.5771 | 2.7025 | 2.8164 | 5.0597 | 5.5994 | 6.2087 |
| (0, 0, 0.25) | 2.5871 | 2.6949 | 2.8162 | 5.0386 | 5.6329 | 6.1151 |
| (0, 0.167, 0.25) | 2.5891 | 2.6921 | 2.8160 | 5.1490 | 5.6313 | 6.0902 |
| (0.167, 0.333, 0.5) | 2.5811 | 2.6880 | 2.8160 | 5.2717 | 5.6578 | 6.1710 |
| (0.25, 0.083, −0.125) | 2.5817 | 2.7007 | 2.8158 | 5.0852 | 5.6152 | 6.2689 |
| (0.25, −0.083, −0.125) | 2.5780 | 2.7031 | 2.8158 | 5.0377 | 5.6050 | 6.2319 |
| (0.167, −0.25, 0.125) | 2.5809 | 2.7014 | 2.8156 | 5.0544 | 5.6259 | 6.2622 |
| (0.25, 0, −0.125) | 2.5797 | 2.7024 | 2.8156 | 5.0468 | 5.6107 | 6.2543 |
| (0.167, 0.333, 0.25) | 2.5836 | 2.6923 | 2.8152 | 5.2922 | 5.6441 | 6.1969 |
| (0.083, 0, 0.125) | 2.5869 | 2.7013 | 2.8147 | 4.9815 | 5.6356 | 6.2234 |
| (0.167, 0.5, −0.25) | 2.5870 | 2.6912 | 2.8144 | 5.2707 | 5.6441 | 6.2054 |
| (0.167, 0, −0.25) | 2.5817 | 2.6987 | 2.8143 | 5.0466 | 5.6229 | 6.1429 |
| (0.167, 0.5, 0.25) | 2.5810 | 2.6950 | 2.8142 | 5.2492 | 5.6479 | 6.2412 |
| (0.167, 0, 0) | 2.5844 | 2.7049 | 2.8137 | 4.9839 | 5.6269 | 6.2805 |
| (0.083, −0.083, 0.125) | 2.5857 | 2.7029 | 2.8137 | 4.9643 | 5.6374 | 6.2425 |
| (0.167, −0.083, 0) | 2.5828 | 2.7059 | 2.8136 | 4.9701 | 5.6236 | 6.2772 |
| (0.167, 0.083, 0) | 2.5861 | 2.7035 | 2.8135 | 5.0331 | 5.6304 | 6.2729 |
| (0.167, −0.167, −0.125) | 2.5822 | 2.7037 | 2.8132 | 5.0310 | 5.6157 | 6.1910 |
| (0.167, −0.167, 0) | 2.5819 | 2.7062 | 2.8131 | 4.9947 | 5.6212 | 6.2635 |
| (0, 0.333, 0.5) | 2.5856 | 2.6891 | 2.8130 | 5.2454 | 5.6680 | 6.1311 |
| (0.167, 0.167, 0) | 2.5875 | 2.7019 | 2.8127 | 5.1054 | 5.6338 | 6.2604 |
| (0.167, −0.083, −0.125) | 2.5822 | 2.7051 | 2.8124 | 4.9907 | 5.6211 | 6.2146 |
| (0.167, −0.25, 0) | 2.5818 | 2.7059 | 2.8123 | 5.0512 | 5.6207 | 6.2473 |
| (0.167, 0.333, −0.25) | 2.5862 | 2.6953 | 2.8119 | 5.2134 | 5.6533 | 6.2383 |
| (0.083, −0.167, 0.125) | 2.5850 | 2.7043 | 2.8119 | 4.9866 | 5.6410 | 6.2526 |
| (0, 0.083, 0.125) | 2.5881 | 2.7031 | 2.8117 | 4.9890 | 5.6387 | 6.1981 |
| (0, 0.167, −0.25) | 2.5859 | 2.6993 | 2.8116 | 5.0397 | 5.6517 | 6.1794 |
| (0.167, 0.167, −0.25) | 2.5836 | 2.6993 | 2.8116 | 5.0985 | 5.6440 | 6.2058 |
| (0.167, 0, −0.125) | 2.5831 | 2.7056 | 2.8115 | 4.9851 | 5.6283 | 6.2392 |
| (0, 0.333, 0.25) | 2.5897 | 2.6935 | 2.8113 | 5.2585 | 5.6511 | 6.1482 |
| (0, 0.167, 0.125) | 2.5892 | 2.7017 | 2.8113 | 5.0596 | 5.6390 | 6.1804 |
| (0.083, −0.167, −0.125) | 2.5866 | 2.7034 | 2.8113 | 5.0310 | 5.6301 | 6.1808 |
| (0.167, −0.333, 0) | 2.5827 | 2.7049 | 2.8112 | 5.1253 | 5.6229 | 6.2363 |
| (0, 0, 0.125) | 2.5873 | 2.7048 | 2.8111 | 4.9487 | 5.6414 | 6.2217 |
| (0.083, −0.083, −0.125) | 2.5859 | 2.7051 | 2.8110 | 4.9732 | 5.6330 | 6.2024 |
| (0.167, 0.083, −0.125) | 2.5845 | 2.7051 | 2.8108 | 5.0162 | 5.6353 | 6.2558 |
| (0.167, 0.333, 0) | 2.5882 | 2.7005 | 2.8105 | 5.2399 | 5.6388 | 6.2440 |
| (0, 0.5, 0.5) | 2.5850 | 2.6915 | 2.8102 | 5.2714 | 5.6829 | 6.2007 |
| (0.083, 0, −0.125) | 2.5859 | 2.7065 | 2.8099 | 4.9499 | 5.6389 | 6.2275 |
| (0.083, 0.083, 0) | 2.5877 | 2.7071 | 2.8098 | 4.9709 | 5.6429 | 6.2653 |
| (0.083, −0.25, 0.125) | 2.5849 | 2.7050 | 2.8098 | 5.0427 | 5.6456 | 6.2530 |
| (0.167, 0.5, 0) | 2.5858 | 2.7022 | 2.8097 | 5.2489 | 5.6334 | 6.2366 |
| (0, 0.083, −0.125) | 2.5869 | 2.7062 | 2.8097 | 4.9484 | 5.6463 | 6.2413 |
| (0.083, −0.167, 0) | 2.5858 | 2.7081 | 2.8094 | 4.9792 | 5.6375 | 6.2529 |
| (0.083, 0.167, 0) | 2.5890 | 2.7059 | 2.8089 | 5.0418 | 5.6464 | 6.2506 |
| (0.083, 0.083, −0.125) | 2.5864 | 2.7072 | 2.8085 | 4.9670 | 5.6459 | 6.2461 |
| (0.083, −0.25, 0) | 2.5865 | 2.7073 | 2.8083 | 5.0528 | 5.6389 | 6.2366 |
| (0, 0.167, −0.125) | 2.5871 | 2.7070 | 2.8079 | 4.9880 | 5.6521 | 6.2499 |
| (0, 0.167, 0) | 2.5884 | 2.7081 | 2.8077 | 4.9961 | 5.6471 | 6.2482 |
| (0, 0.333, −0.25) | 2.5865 | 2.7007 | 2.8074 | 5.1512 | 5.6691 | 6.2244 |
| (0, 0.5, 0.25) | 2.5884 | 2.6976 | 2.8073 | 5.2602 | 5.6699 | 6.2239 |
| (0.083, 0.167, −0.125) | 2.5875 | 2.7068 | 2.8072 | 5.0203 | 5.6526 | 6.2530 |
| (0, 0.25, 0) | 2.5894 | 2.7070 | 2.8065 | 5.0806 | 5.6499 | 6.2330 |
| (0.083, 0.25, −0.125) | 2.5886 | 2.7055 | 2.8063 | 5.0969 | 5.6575 | 6.2510 |
| (0, 0.25, −0.125) | 2.5877 | 2.7068 | 2.8062 | 5.0580 | 5.6576 | 6.2488 |
| (0, 0.333, 0) | 2.5904 | 2.7058 | 2.8052 | 5.1677 | 5.6528 | 6.2242 |
| (0, 0.5, 0) | 2.5913 | 2.7047 | 2.8038 | 5.2578 | 5.6558 | 6.2222 |

BoltzTraP2 returned 2.8393 eV for the valence band's top and 4.9141 eV for the conduction band's bottom. Their difference is a gap of 2.075 eV, against 2.055 eV in the run that relaxed the cell, which had rVV10 and other settings. A semilocal gap is too narrow, and a hybrid functional widens it by mixing in exact exchange. In separate runs in our DFT code, the dielectric-dependent hybrid of r²SCAN made this state's gap 3.410 eV wider than r²SCAN did, so for transport the two sides were moved that much further apart. That matters only for carriers that heat excites across it, and leaves the masses as they are.

A series can swing between its points, so 40 further k-points beside the edges were calculated and kept out of the fit:

| k | V1 calculated | V1 fitted | C1 calculated | C1 fitted |
| --- | --- | --- | --- | --- |
| (0.007, 0.017, −0.007) | 2.8088 | 2.8088 | 4.9152 | 4.9152 |
| (−0.019, −0.018, 0.039) | 2.8088 | 2.8088 | 4.9177 | 4.9177 |
| (0.047, −0.048, 0.024) | 2.8095 | 2.8095 | 4.9220 | 4.9220 |
| (−0.038, −0.127, 0.102) | 2.8076 | 2.8076 | 4.9689 | 4.9689 |
| (0.007, 0.017, 0.243) | 2.8164 | 2.8164 | 5.0421 | 5.0420 |
| (−0.019, −0.018, 0.289) | 2.8168 | 2.8168 | 5.0615 | 5.0621 |
| (0.047, −0.048, 0.274) | 2.8186 | 2.8186 | 5.0591 | 5.0596 |
| (−0.038, −0.127, 0.352) | 2.8153 | 2.8154 | 5.1045 | 5.1064 |
| (0.007, 0.183, −0.007) | 2.8073 | 2.8073 | 5.0124 | 5.0124 |
| (−0.019, 0.149, 0.039) | 2.8087 | 2.8087 | 4.9880 | 4.9880 |
| (0.047, 0.119, 0.024) | 2.8092 | 2.8092 | 4.9852 | 4.9851 |
| (−0.038, 0.04, 0.102) | 2.8101 | 2.8101 | 4.9442 | 4.9442 |
| (0.174, 0.017, −0.007) | 2.8138 | 2.8138 | 4.9951 | 4.9951 |
| (0.148, −0.018, 0.039) | 2.8142 | 2.8142 | 4.9750 | 4.9751 |
| (0.214, −0.048, 0.024) | 2.8173 | 2.8172 | 5.0131 | 5.0131 |
| (0.129, −0.127, 0.102) | 2.8148 | 2.8148 | 4.9793 | 4.9794 |
| (0.174, −0.15, −0.007) | 2.8134 | 2.8134 | 4.9902 | 4.9903 |
| (0.148, −0.184, 0.039) | 2.8128 | 2.8128 | 4.9972 | 4.9972 |
| (0.214, −0.215, 0.024) | 2.8159 | 2.8159 | 5.0388 | 5.0388 |
| (0.129, −0.294, 0.102) | 2.8111 | 2.8111 | 5.0785 | 5.0785 |
| (0.341, −0.317, 0.493) | 2.8361 | 2.8362 | 5.2549 | 5.2550 |
| (0.315, −0.351, −0.461) | 2.8339 | 2.8339 | 5.2579 | 5.2578 |
| (0.381, −0.381, −0.476) | 2.8370 | 2.8371 | 5.2658 | 5.2658 |
| (0.295, −0.46, −0.398) | 2.8296 | 2.8296 | 5.2737 | 5.2738 |
| (0.341, −0.15, 0.493) | 2.8341 | 2.8342 | 5.2558 | 5.2559 |
| (0.315, −0.184, −0.461) | 2.8328 | 2.8328 | 5.2432 | 5.2427 |
| (0.381, −0.215, −0.476) | 2.8353 | 2.8353 | 5.2625 | 5.2624 |
| (0.295, −0.294, −0.398) | 2.8311 | 2.8311 | 5.2432 | 5.2426 |
| (−0.493, 0.35, 0.493) | 2.8378 | 2.8379 | 5.2794 | 5.2794 |
| (0.481, 0.316, −0.461) | 2.8371 | 2.8371 | 5.2832 | 5.2834 |
| (−0.453, 0.285, −0.476) | 2.8378 | 2.8379 | 5.2751 | 5.2755 |
| (0.462, 0.206, −0.398) | 2.8343 | 2.8342 | 5.2825 | 5.2829 |
| (−0.493, 0.35, −0.257) | 2.8344 | 2.8344 | 5.2482 | 5.2482 |
| (0.481, 0.316, −0.211) | 2.8321 | 2.8322 | 5.2474 | 5.2472 |
| (−0.453, 0.285, −0.226) | 2.8338 | 2.8338 | 5.2293 | 5.2290 |
| (0.462, 0.206, −0.148) | 2.8295 | 2.8295 | 5.2414 | 5.2405 |
| (−0.493, −0.483, 0.493) | 2.8392 | 2.8393 | 5.2745 | 5.2745 |
| (0.481, 0.482, −0.461) | 2.8390 | 2.8390 | 5.2742 | 5.2742 |
| (−0.453, 0.452, −0.476) | 2.8390 | 2.8390 | 5.2720 | 5.2720 |
| (0.462, 0.373, −0.398) | 2.8371 | 2.8371 | 5.2757 | 5.2761 |

Over all the bands, weighted by how near each level is to its edge, the root mean square miss is 0.1 meV. The series doesn't overshoot the calculated edges.

### Valleys and band edges

A valley is a minimum of a band's distance from the gap. Minima with a barrier of under 15 meV between them count as one valley, which is placed at a point of symmetry if it holds one, and its depth is that of its lowest point. These lie within 0.3 eV of their edge. Copies are those that symmetry makes, less any that are joined in that way, and more copies or bands hold more carriers at the same energy.

| Carriers | k | Depth (eV) | Copies | Bands |
| --- | --- | --- | --- | --- |
| holes | (0.5, 0.5, 0.5) | 0.000 | 1 | 1 |
| holes | (0, 0, 0) | 0.130 | 1 | 1 |
| holes | (0, 0.5, 0) | 0.248 | 1 | 1 |
| electrons | (0, 0, 0) | 0.000 | 1 | 1 |

The highest valence band is 0.04 eV wide among the calculated points, and the lowest conduction band 0.38 eV.

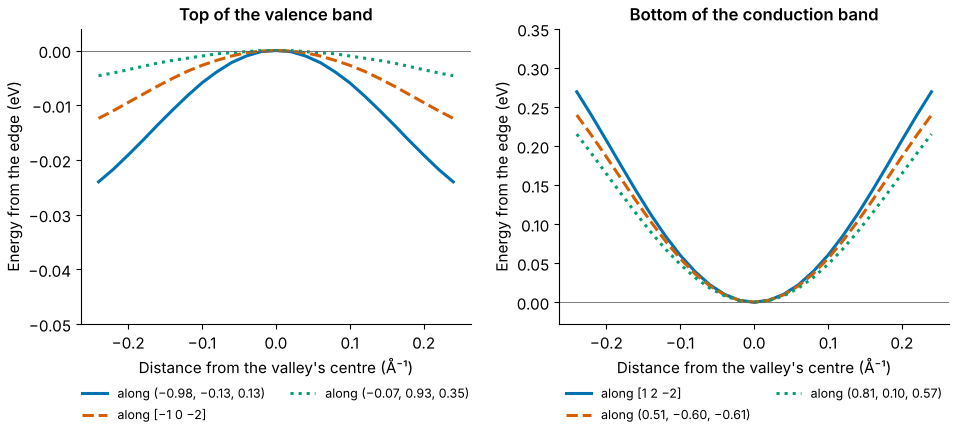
The interpolated bands of Na13Li5Cu4Ag2Cl24 (S4220) near each edge, in r²SCAN, along the three principal axes of that side's conductivity. Thick lines are the band at the edge, and thin ones any of the next three that come into view. The two panels have their own scales.

The band at the holes' edge, in eV from that edge, through k = (0.5, 0.5, 0.5):

| Distance (Å⁻¹) | Along (−0.98, −0.13, 0.13) | Along [−1 0 −2] | Along (−0.07, 0.93, 0.35) |
| --- | --- | --- | --- |
| −0.24 | −0.0240 | −0.0124 | −0.0046 |
| −0.22 | −0.0217 | −0.0110 | −0.0041 |
| −0.20 | −0.0191 | −0.0095 | −0.0035 |
| −0.18 | −0.0164 | −0.0080 | −0.0029 |
| −0.16 | −0.0136 | −0.0065 | −0.0023 |
| −0.14 | −0.0109 | −0.0051 | −0.0018 |
| −0.12 | −0.0083 | −0.0038 | −0.0014 |
| −0.10 | −0.0059 | −0.0027 | −0.0010 |
| −0.08 | −0.0039 | −0.0018 | −0.0006 |
| −0.06 | −0.0022 | −0.0010 | −0.0004 |
| −0.04 | −0.0010 | −0.0004 | −0.0002 |
| −0.02 | −0.0002 | −0.0001 | 0.0000 |
| 0.00 | 0.0000 | 0.0000 | 0.0000 |
| 0.02 | −0.0002 | −0.0001 | 0.0000 |
| 0.04 | −0.0010 | −0.0004 | −0.0002 |
| 0.06 | −0.0022 | −0.0010 | −0.0004 |
| 0.08 | −0.0039 | −0.0018 | −0.0006 |
| 0.10 | −0.0059 | −0.0027 | −0.0010 |
| 0.12 | −0.0083 | −0.0038 | −0.0014 |
| 0.14 | −0.0109 | −0.0051 | −0.0018 |
| 0.16 | −0.0136 | −0.0065 | −0.0023 |
| 0.18 | −0.0164 | −0.0080 | −0.0029 |
| 0.20 | −0.0191 | −0.0095 | −0.0035 |
| 0.22 | −0.0217 | −0.0110 | −0.0041 |
| 0.24 | −0.0240 | −0.0124 | −0.0046 |

Its rise is its mean move away from the gap at ±0.04 Å⁻¹, and a parabola has m/mₑ = 3.81 eV Å² × k² over that rise. These masses are the fitted series' at this one point, and the next section's average over all the warm carriers.

| Along | Rise (meV) | Mass (mₑ) |
| --- | --- | --- |
| (−0.98, −0.13, 0.13) | 1.00 | 6.1 |
| [−1 0 −2] | 0.40 | 15 |
| (−0.07, 0.93, 0.35) | 0.20 | flat |

The band at the electrons' edge, in eV from that edge, through k = (0, 0, 0):

| Distance (Å⁻¹) | Along [1 2 −2] | Along (0.51, −0.60, −0.61) | Along (0.81, 0.10, 0.57) |
| --- | --- | --- | --- |
| −0.24 | 0.2695 | 0.2397 | 0.2153 |
| −0.22 | 0.2392 | 0.2137 | 0.1903 |
| −0.20 | 0.2073 | 0.1863 | 0.1646 |
| −0.18 | 0.1749 | 0.1582 | 0.1390 |
| −0.16 | 0.1430 | 0.1303 | 0.1140 |
| −0.14 | 0.1127 | 0.1034 | 0.0902 |
| −0.12 | 0.0849 | 0.0784 | 0.0681 |
| −0.10 | 0.0602 | 0.0559 | 0.0485 |
| −0.08 | 0.0393 | 0.0365 | 0.0316 |
| −0.06 | 0.0224 | 0.0209 | 0.0181 |
| −0.04 | 0.0101 | 0.0094 | 0.0081 |
| −0.02 | 0.0025 | 0.0024 | 0.0020 |
| 0.00 | 0.0000 | 0.0000 | 0.0000 |
| 0.02 | 0.0025 | 0.0024 | 0.0020 |
| 0.04 | 0.0101 | 0.0094 | 0.0081 |
| 0.06 | 0.0224 | 0.0209 | 0.0181 |
| 0.08 | 0.0393 | 0.0365 | 0.0316 |
| 0.10 | 0.0602 | 0.0559 | 0.0485 |
| 0.12 | 0.0849 | 0.0784 | 0.0681 |
| 0.14 | 0.1127 | 0.1034 | 0.0902 |
| 0.16 | 0.1430 | 0.1303 | 0.1140 |
| 0.18 | 0.1749 | 0.1582 | 0.1390 |
| 0.20 | 0.2073 | 0.1863 | 0.1646 |
| 0.22 | 0.2392 | 0.2137 | 0.1903 |
| 0.24 | 0.2695 | 0.2397 | 0.2153 |

Its rises and masses are found in the same way.

| Along | Rise (meV) | Mass (mₑ) |
| --- | --- | --- |
| [1 2 −2] | 10.10 | 0.60 |
| (0.51, −0.60, −0.61) | 9.40 | 0.65 |
| (0.81, 0.10, 0.57) | 8.10 | 0.75 |

### Effective masses

The mass that counts for conduction averages over every valley and band that the carriers occupy. With one time τ between collisions, σ = ne²τ/m, so the calculated σ/τ and n give the tensor 1/m without any knowledge of τ.

For holes at 300 K, BoltzTraP2 returned these densities and conductivities, with σ/τ in 10¹⁶ S/(m s):

| Fermi level into the band (eV) | Holes per cm³ | xx | xy | xz | yy | yz | zz |
| --- | --- | --- | --- | --- | --- | --- | --- |
| −0.300 | 1.00×10¹⁶ | 0.0007 | 0.0001 | −0.0001 | 0.0001 | −0.0001 | 0.0003 |
| −0.280 | 2.17×10¹⁶ | 0.0016 | 0.0002 | −0.0001 | 0.0003 | −0.0002 | 0.0006 |
| −0.260 | 4.71×10¹⁶ | 0.0035 | 0.0003 | −0.0003 | 0.0005 | −0.0003 | 0.0012 |
| −0.240 | 1.02×10¹⁷ | 0.0075 | 0.0007 | −0.0006 | 0.0012 | −0.0007 | 0.0027 |
| −0.220 | 2.21×10¹⁷ | 0.0163 | 0.0016 | −0.0012 | 0.0026 | −0.0016 | 0.0058 |
| −0.200 | 4.79×10¹⁷ | 0.0353 | 0.0034 | −0.0026 | 0.0056 | −0.0034 | 0.0125 |
| −0.180 | 1.04×10¹⁸ | 0.0764 | 0.0074 | −0.0057 | 0.0121 | −0.0074 | 0.0271 |
| −0.160 | 2.25×10¹⁸ | 0.1654 | 0.0161 | −0.0122 | 0.0262 | −0.0160 | 0.0586 |
| −0.140 | 4.87×10¹⁸ | 0.3576 | 0.0348 | −0.0264 | 0.0567 | −0.0346 | 0.1266 |
| −0.120 | 1.05×10¹⁹ | 0.7707 | 0.0750 | −0.0569 | 0.1222 | −0.0747 | 0.2728 |
| −0.100 | 2.27×10¹⁹ | 1.6504 | 0.1603 | −0.1214 | 0.2616 | −0.1600 | 0.5838 |
| −0.080 | 4.85×10¹⁹ | 3.4855 | 0.3372 | −0.2545 | 0.5526 | −0.3381 | 1.2312 |

Between those rows, the 1.0×10¹⁷ holes per cm³ of a net doping of 10¹⁷ have this σ/τ, in the same unit:

```
    0.007359     0.000717    -0.000545
    0.000717     0.001166    -0.000713
   -0.000545    -0.000713     0.002606
```

Dividing by ne²/mₑ = 0.2818, also in that unit, gives 1/m in 1/mₑ:

```
    0.02611     0.00254    -0.00193
    0.00254     0.00414    -0.00253
   -0.00193    -0.00253     0.00925
```

Its principal masses are over 30 along (0.98, 0.13, −0.13), over 30 along [1 0 2] and over 30 along (−0.07, 0.93, 0.35). The conductivity mass of grains side by side is their harmonic mean, 75.9 mₑ, which says only that the band is flat and its carriers are localised. The Fermi level lies 0.241 eV from the edge, inside the gap, where one parabolic band of free electrons would hold 2.29×10¹⁵ per cm³. The density-of-states mass is therefore (1.00×10¹⁷/2.29×10¹⁵)^(2/3) = 12.4 mₑ.

With four different tenths of the k-points left out of the fit, though never the two at the edges, the conductivity mass is 76.00, 76.10, 76.05 and 76.02. Its largest change, 0.15 mₑ, is taken as the error from the sampling.

For electrons at 300 K, BoltzTraP2 returned these densities and conductivities, with σ/τ in 10¹⁶ S/(m s):

| Fermi level into the band (eV) | Electrons per cm³ | xx | xy | xz | yy | yz | zz |
| --- | --- | --- | --- | --- | --- | --- | --- |
| −0.180 | 1.41×10¹⁶ | 0.0488 | 0.0004 | −0.0044 | 0.0566 | −0.0025 | 0.0525 |
| −0.160 | 3.06×10¹⁶ | 0.1058 | 0.0008 | −0.0096 | 0.1226 | −0.0054 | 0.1137 |
| −0.140 | 6.63×10¹⁶ | 0.2292 | 0.0018 | −0.0207 | 0.2656 | −0.0117 | 0.2463 |
| −0.120 | 1.44×10¹⁷ | 0.4960 | 0.0040 | −0.0449 | 0.5746 | −0.0254 | 0.5328 |
| −0.100 | 3.10×10¹⁷ | 1.0707 | 0.0086 | −0.0969 | 1.2405 | −0.0549 | 1.1503 |
| −0.080 | 6.67×10¹⁷ | 2.3011 | 0.0186 | −0.2085 | 2.6659 | −0.1180 | 2.4722 |
| −0.060 | 1.42×10¹⁸ | 4.8981 | 0.0401 | −0.4445 | 5.6750 | −0.2515 | 5.2623 |
| −0.040 | 2.98×10¹⁸ | 10.2293 | 0.0857 | −0.9314 | 11.8530 | −0.5268 | 10.9902 |
| −0.020 | 6.03×10¹⁸ | 20.6234 | 0.1811 | −1.8898 | 23.9025 | −1.0685 | 22.1588 |
| 0.000 | 1.16×10¹⁹ | 39.2695 | 0.3747 | −3.6398 | 45.5339 | −2.0570 | 42.1997 |
| +0.020 | 2.08×10¹⁹ | 69.1964 | 0.7516 | −6.5334 | 80.2996 | −3.6922 | 74.3852 |
| +0.040 | 3.43×10¹⁹ | 111.8350 | 1.4443 | −10.8448 | 129.9420 | −6.1365 | 120.2900 |
| +0.060 | 5.27×10¹⁹ | 166.5870 | 2.6307 | −16.7220 | 193.8880 | −9.4920 | 179.3110 |
| +0.080 | 7.61×10¹⁹ | 231.5800 | 4.5127 | −24.2157 | 270.1030 | −13.8105 | 249.4190 |

Between those rows, the 1.0×10¹⁷ electrons per cm³ of a net doping of 10¹⁷ have this σ/τ, in the same unit:

```
    0.3455     0.0028    -0.0313
    0.0028     0.4003    -0.0177
   -0.0313    -0.0177     0.3712
```

Dividing by ne²/mₑ = 0.2818, also in that unit, gives 1/m in 1/mₑ:

```
    1.226     0.010    -0.111
    0.010     1.421    -0.063
   -0.111    -0.063     1.317
```

Its principal masses are 0.68 along [1 2 −2], 0.74 along (−0.51, 0.60, 0.61) and 0.87 along (0.81, 0.10, 0.57). The conductivity mass of grains side by side is their harmonic mean, 0.757 mₑ. The Fermi level lies 0.129 eV from the edge, inside the gap, where one parabolic band of free electrons would hold 1.68×10¹⁷ per cm³. The density-of-states mass is therefore (1.00×10¹⁷/1.68×10¹⁷)^(2/3) = 0.708 mₑ.

With four different tenths of the k-points left out of the fit, though never the two at the edges, the conductivity mass is 0.7567, 0.7568, 0.7567 and 0.7567. Its largest change, 1.1×10⁻⁴ mₑ, is taken as the error from the sampling. BoltzTraP2's four fits and sums, for both carriers, took 10 s on 4 CPUs (Intel Xeon @ 2.80GHz).

Hotter carriers reach further from the edge, where a band is no longer a parabola and other valleys begin:

| Carriers | T (K) | Lightest | Middle | Heaviest | Conductivity mass | Density-of-states mass |
| --- | --- | --- | --- | --- | --- | --- |
| holes | 300 | over 30 | over 30 | over 30 | over 30 | 12.4 |
| holes | 600 | over 30 | over 30 | over 30 | over 30 | 8.03 |
| holes | 900 | over 30 | over 30 | over 30 | over 30 | 6.25 |
| electrons | 300 | 0.682 | 0.742 | 0.870 | 0.757 | 0.708 |
| electrons | 600 | 0.851 | 0.955 | 1.14 | 0.967 | 0.790 |
| electrons | 900 | 1.18 | 1.37 | 1.65 | 1.37 | 0.899 |

### The undoped crystal

A band holds carriers as N = 2(m kT/2πħ²)^(3/2) levels at its edge would, with m the density-of-states mass above. Heat then excites nᵢ = √(N_c N_v) exp(−E_g/2kT) of each kind. The gap is 2.075 + 3.410 = 5.485 eV, with the correction from the dielectric-dependent hybrid of r²SCAN, and is kept at its value for atoms at rest. Hybrids differ in how much exact exchange they mix in, and so in the gap. In the calculation of this polymorph's optics, HSE06 widens it by 3.486 − 2.055 = 1.431 eV. That would multiply nᵢ at 300 K by exp((3.410 − 1.431) eV/2kT), which is about 4.2×10¹⁶, and shows how uncertain nᵢ is.

| T (K) | N_c (per cm³) | N_v (per cm³) | E_g/2kT | nᵢ (per cm³) | Fermi level above the valence top (eV) |
| --- | --- | --- | --- | --- | --- |
| 300 | 1.49×10¹⁹ | 1.10×10²¹ | 106.08 | 1.09×10⁻²⁶ | 2.798 |
| 600 | 4.98×10¹⁹ | 1.61×10²¹ | 53.04 | 0.00262 | 2.832 |
| 900 | 1.11×10²⁰ | 2.04×10²¹ | 35.36 | 2.09×10⁵ | 2.855 |

### The Hall effect

With one kind of carrier alone, a Hall measurement gives n/r in place of the carriers' density n. With one time between collisions, the factor r is 1 for a single parabolic band, and departs from it where bands are warped or where light and heavy carriers conduct together. The sums were taken on a mesh of 55×63×49. For each carrier, S is the sum of v²(−∂f/∂E) along an axis, in 1/mₑ, and A is that of the slopes times the band's curvature in the plane of two axes, in 1/mₑ². For a field along axis 3, r₃ = A₁₂/(S₁S₂), and likewise for the others. None is given where the carriers would have to move along an axis with a mass over 3, since they would hop. A time that changes with energy would raise r. The fit and these sums took 7 s on 16 CPUs (AMD EPYC).

For electrons, axes 1, 2 and 3 lie along [1 2 −2], (0.51, −0.60, −0.61) and (0.81, 0.10, 0.57).

| T (K) | Per cm³ | S₁ | S₂ | S₃ | A₂₃ | A₁₃ | A₁₂ | r₁ | r₂ | r₃ |
| --- | --- | --- | --- | --- | --- | --- | --- | --- | --- | --- |
| 300 | 10¹⁷ | 1.467 | 1.349 | 1.149 | 1.568 | 1.703 | 1.997 | 1.01 | 1.01 | 1.01 |
| 300 | 10¹⁹ | 1.445 | 1.325 | 1.128 | 1.513 | 1.647 | 1.935 | 1.01 | 1.01 | 1.01 |
| 300 | 10²⁰ | 1.275 | 1.142 | 0.9597 | 1.122 | 1.248 | 1.484 | 1.02 | 1.02 | 1.02 |
| 600 | 10¹⁷ | 1.174 | 1.048 | 0.8813 | 1.046 | 1.158 | 1.372 | 1.13 | 1.12 | 1.12 |
| 600 | 10¹⁹ | 1.157 | 1.030 | 0.8655 | 1.016 | 1.126 | 1.336 | 1.14 | 1.12 | 1.12 |
| 600 | 10²⁰ | 1.013 | 0.8841 | 0.7372 | 0.7837 | 0.8814 | 1.053 | 1.20 | 1.18 | 1.18 |
| 900 | 10¹⁷ | 0.8455 | 0.7321 | 0.6100 | 0.6477 | 0.7268 | 0.8682 | 1.45 | 1.41 | 1.40 |
| 900 | 10¹⁹ | 0.8339 | 0.7209 | 0.6002 | 0.6324 | 0.7104 | 0.8491 | 1.46 | 1.42 | 1.41 |
| 900 | 10²⁰ | 0.7383 | 0.6284 | 0.5205 | 0.5128 | 0.5813 | 0.6983 | 1.57 | 1.52 | 1.51 |

### Limits

A mass's error bar is its largest change when a tenth of the k-points is left out of the fit. That covers the sampling alone, and not the functional or the model. No Boltzmann mobility is given for holes. The holes' conductivity mass is over 3 electron masses, so they would go only about an atomic spacing between collisions, and band transport doesn't describe them. No Boltzmann mobility is given for electrons. It would need the static permittivity and the elastic constants of this cell from DFT. Whether the crystal can be doped is a question for its defects.

## Thermoelectric transport in Na13Li5Cu4Ag2Cl24 (S4220)

The bands are VASP's, in r²SCAN, with a Hubbard U where the polymorph has one.

The values are those of state S4220, which stands for the polymorph. The bands, and any rates of scattering, are those of the calculation of the carriers.

### From the bands alone

The Seebeck coefficient S is the mean entropy that a carrier takes with it, over its charge. It depends on how the time between collisions changes with energy, and not on its size, so with few carriers, all of one kind, the bands nearly settle it. Rigid bands are filled to each doping. Two simple models show how much it hangs on the scattering: one time for all carriers, and a rate in proportion to the density of states, as sound waves give. σ/τ is the conductivity for each second of that one time. A mean S is tr(σS)/tr σ, in which each direction counts by its conductivity, so off-diagonal terms can put it outside the three entries shown. The second model's rate can turn the sign of S, which is that model's doing and no prediction. Where heat excites about as many carriers as the doping gives, electrons and holes cancel in S, which then hangs on the gap and on the ratio of their times.

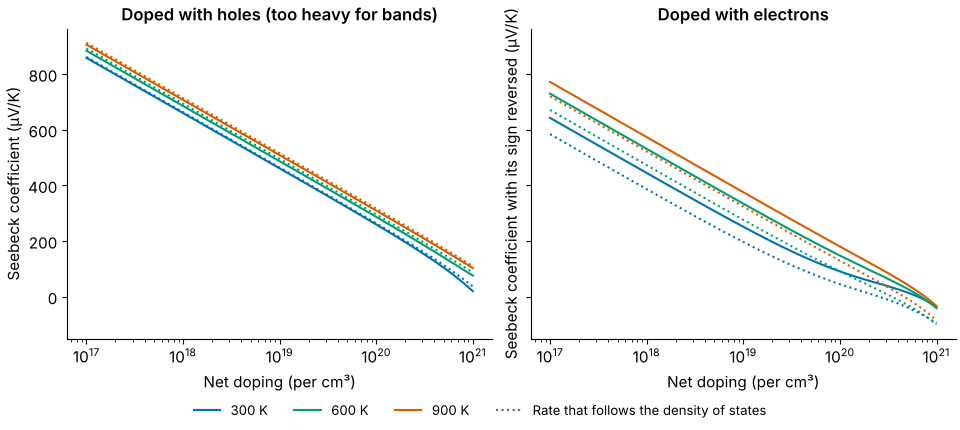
The Seebeck coefficient of Na13Li5Cu4Ag2Cl24 (S4220) from its bands alone, for grains side by side. Solid lines give every carrier the same time between collisions, and dotted ones a rate of scattering in proportion to the density of states. Where the carriers are too heavy for bands, the values are only formal.

With holes, which are too heavy for band transport, so that these are formal values, BoltzTraP2's sums give the following, with S in μV/K:

| T (K) | Net doping per cm³ | Fermi level into the band (eV) | S xx | S yy | S zz | Mean S | Mean S in the second model | σ/τ (S/(m s)) |
| --- | --- | --- | --- | --- | --- | --- | --- | --- |
| 300 | 10¹⁷ | −0.241 | +858 | +861 | +858 | +859 | +862 | 3.71×10¹³ |
| 300 | 3×10¹⁷ | −0.212 | +764 | +767 | +763 | +764 | +767 | 1.11×10¹⁴ |
| 300 | 10¹⁸ | −0.181 | +660 | +663 | +659 | +660 | +664 | 3.71×10¹⁴ |
| 300 | 3×10¹⁸ | −0.153 | +565 | +568 | +565 | +565 | +569 | 1.11×10¹⁵ |
| 300 | 10¹⁹ | −0.121 | +461 | +464 | +461 | +461 | +465 | 3.69×10¹⁵ |
| 300 | 3×10¹⁹ | −0.093 | +366 | +369 | +365 | +366 | +370 | 1.10×10¹⁶ |
| 300 | 10²⁰ | −0.061 | +259 | +262 | +260 | +260 | +264 | 3.53×10¹⁶ |
| 300 | 3×10²⁰ | −0.029 | +156 | +160 | +158 | +157 | +164 | 9.53×10¹⁶ |
| 300 | 10²¹ | +0.016 | +13 | +23 | +34 | +20 | +37 | 1.95×10¹⁷ |
| 600 | 10¹⁷ | −0.501 | +873 | +885 | +904 | +884 | +892 | 1.90×10¹³ |
| 600 | 3×10¹⁷ | −0.444 | +778 | +790 | +809 | +789 | +798 | 5.69×10¹³ |
| 600 | 10¹⁸ | −0.382 | +674 | +686 | +706 | +686 | +694 | 1.90×10¹⁴ |
| 600 | 3×10¹⁸ | −0.325 | +580 | +591 | +611 | +591 | +599 | 5.68×10¹⁴ |
| 600 | 10¹⁹ | −0.263 | +476 | +488 | +507 | +487 | +496 | 1.89×10¹⁵ |
| 600 | 3×10¹⁹ | −0.205 | +380 | +392 | +413 | +392 | +401 | 5.62×10¹⁵ |
| 600 | 10²⁰ | −0.142 | +275 | +287 | +308 | +287 | +296 | 1.82×10¹⁶ |
| 600 | 3×10²⁰ | −0.080 | +174 | +189 | +213 | +189 | +198 | 5.02×10¹⁶ |
| 600 | 10²¹ | +0.001 | +50 | +73 | +113 | +76 | +88 | 1.20×10¹⁷ |
| 900 | 10¹⁷ | −0.769 | +892 | +905 | +928 | +906 | +913 | 1.27×10¹³ |
| 900 | 3×10¹⁷ | −0.684 | +797 | +810 | +833 | +811 | +818 | 3.81×10¹³ |
| 900 | 10¹⁸ | −0.591 | +693 | +706 | +729 | +707 | +715 | 1.27×10¹⁴ |
| 900 | 3×10¹⁸ | −0.506 | +598 | +612 | +635 | +613 | +620 | 3.80×10¹⁴ |
| 900 | 10¹⁹ | −0.412 | +495 | +508 | +531 | +509 | +516 | 1.27×10¹⁵ |
| 900 | 3×10¹⁹ | −0.326 | +400 | +413 | +436 | +414 | +421 | 3.77×10¹⁵ |
| 900 | 10²⁰ | −0.231 | +295 | +308 | +332 | +309 | +317 | 1.23×10¹⁶ |
| 900 | 3×10²⁰ | −0.141 | +197 | +211 | +236 | +213 | +220 | 3.45×10¹⁶ |
| 900 | 10²¹ | −0.026 | +83 | +100 | +129 | +103 | +110 | 9.03×10¹⁶ |

With four different tenths of the k-points left out of the fit, the mean S at 300 K and 10¹⁹ holes per cm³ is +461.5, +461.4, +461.4 and +461.4.

With electrons, BoltzTraP2's sums give the following, with S in μV/K:

| T (K) | Net doping per cm³ | Fermi level into the band (eV) | S xx | S yy | S zz | Mean S | Mean S in the second model | σ/τ (S/(m s)) |
| --- | --- | --- | --- | --- | --- | --- | --- | --- |
| 300 | 10¹⁷ | −0.129 | −642 | −643 | −643 | −643 | −584 | 3.72×10¹⁵ |
| 300 | 3×10¹⁷ | −0.101 | −548 | −549 | −548 | −548 | −490 | 1.12×10¹⁶ |
| 300 | 10¹⁸ | −0.069 | −445 | −445 | −445 | −445 | −387 | 3.72×10¹⁶ |
| 300 | 3×10¹⁸ | −0.040 | −351 | −352 | −351 | −351 | −294 | 1.11×10¹⁷ |
| 300 | 10¹⁹ | −0.005 | −251 | −252 | −251 | −252 | −197 | 3.66×10¹⁷ |
| 300 | 3×10¹⁹ | +0.034 | −167 | −168 | −167 | −167 | −117 | 1.06×10¹⁸ |
| 300 | 10²⁰ | +0.097 | −91 | −92 | −90 | −91 | −45 | 3.17×10¹⁸ |
| 300 | 3×10²⁰ | +0.186 | −40 | −43 | −35 | −40 | +8 | 7.05×10¹⁸ |
| 300 | 10²¹ | +0.303 | +40 | +31 | +50 | +37 | +95 | 8.22×10¹⁸ |
| 600 | 10¹⁷ | −0.321 | −730 | −732 | −727 | −730 | −671 | 2.91×10¹⁵ |
| 600 | 3×10¹⁷ | −0.264 | −635 | −637 | −633 | −635 | −577 | 8.74×10¹⁵ |
| 600 | 10¹⁸ | −0.202 | −531 | −534 | −529 | −532 | −473 | 2.91×10¹⁶ |
| 600 | 3×10¹⁸ | −0.144 | −437 | −439 | −435 | −437 | −379 | 8.70×10¹⁶ |
| 600 | 10¹⁹ | −0.080 | −334 | −337 | −332 | −335 | −277 | 2.87×10¹⁷ |
| 600 | 3×10¹⁹ | −0.017 | −243 | −245 | −240 | −243 | −186 | 8.32×10¹⁷ |
| 600 | 10²⁰ | +0.063 | −148 | −151 | −144 | −148 | −92 | 2.47×10¹⁸ |
| 600 | 3×10²⁰ | +0.158 | −68 | −72 | −61 | −68 | −11 | 5.44×10¹⁸ |
| 600 | 10²¹ | +0.294 | +42 | +36 | +52 | +41 | +99 | 6.63×10¹⁸ |
| 900 | 10¹⁷ | −0.544 | −772 | −775 | −768 | −772 | −720 | 2.05×10¹⁵ |
| 900 | 3×10¹⁷ | −0.459 | −677 | −680 | −673 | −678 | −626 | 6.16×10¹⁵ |
| 900 | 10¹⁸ | −0.365 | −574 | −576 | −570 | −574 | −522 | 2.05×10¹⁶ |
| 900 | 3×10¹⁸ | −0.280 | −479 | −482 | −475 | −479 | −428 | 6.14×10¹⁶ |
| 900 | 10¹⁹ | −0.185 | −376 | −379 | −371 | −376 | −324 | 2.02×10¹⁷ |
| 900 | 3×10¹⁹ | −0.096 | −282 | −285 | −278 | −282 | −231 | 5.89×10¹⁷ |
| 900 | 10²⁰ | +0.009 | −181 | −184 | −176 | −181 | −130 | 1.77×10¹⁸ |
| 900 | 3×10²⁰ | +0.121 | −89 | −92 | −83 | −89 | −38 | 4.03×10¹⁸ |
| 900 | 10²¹ | +0.287 | +31 | +30 | +42 | +33 | +84 | 5.39×10¹⁸ |

With four different tenths of the k-points left out of the fit, the mean S at 300 K and 10¹⁹ electrons per cm³ is −251.7, −251.7, −251.7 and −251.7.

### Limits

The error bar on a Seebeck coefficient from the bands alone is its largest change when a tenth of the k-points is left out of the fit. That covers the sampling alone, and not the functional or the model. No power factor is given for holes. The holes' conductivity mass is over 3 electron masses, so they would go only about an atomic spacing between collisions, and band transport doesn't describe them. No power factor is given for electrons. It would need the static permittivity and the elastic constants of this cell from DFT. The holes are so heavy that they may hop, and the Seebeck coefficient of a band then doesn't apply. The bands are taken as rigid, and as they are at 0 K. Whether the crystal can be doped so far, or survives these temperatures, isn't decided here.
